# Simulated properties of Be3V3Cu2IO12, polymorph S3

The nominal charges in Be3V3Cu2IO12 are Be +2, V +5, Cu +2, I -1 and O -2. A structure search gave the polymorphs and their orderings their names. “The learned potential” is the interatomic potential of that search. Our DFT code, like VASP, is a plane-wave DFT code. r²SCAN+EpsX is a hybrid whose share of exact exchange is set by the crystal's calculated ε∞. These logs supplement a report on the compound, whose other calculations supply the inputs that aren't derived here.

S3, an ordered state, as relaxed in r²SCAN+rVV10 with no U, in fractional coordinates:
P1; a 8.113, b 8.351, c 9.093, α 88.3, β 87.9, γ 86.8
Be 0.259 0.929 0.476
Be 0.721 0.070 0.523
Be 0.945 0.509 0.253
Be 0.561 0.760 0.992
Be 0.425 0.235 0.011
Be 0.027 0.461 0.758
V 0.755 0.422 0.988
V 0.227 0.570 0.024
V 0.449 0.031 0.750
V 0.057 0.256 0.498
V 0.919 0.736 0.505
V 0.535 0.973 0.255
Cu 0.871 0.778 0.134
Cu 0.240 0.249 0.252
Cu 0.242 0.741 0.738
Cu 0.726 0.734 0.745
I 0.988 0.951 0.922
I 0.472 0.556 0.610
O 0.917 0.600 0.655
O 0.121 0.341 0.646
O 0.562 0.877 0.843
O 0.355 0.151 0.873
O 0.778 0.879 0.573
O 0.202 0.113 0.425
O 0.103 0.812 0.477
O 0.874 0.182 0.530
O 0.643 0.846 0.128
O 0.411 0.118 0.161
O 0.856 0.663 0.342
O 0.067 0.391 0.344
O 0.060 0.627 0.137
O 0.814 0.426 0.164
O 0.671 0.060 0.354
O 0.407 0.872 0.366
O 0.380 0.695 0.030
O 0.600 0.298 0.976
O 0.696 0.623 0.935
O 0.287 0.377 0.079
O 0.303 0.934 0.649
O 0.571 0.128 0.631
O 0.915 0.372 0.874
O 0.160 0.567 0.844
Be has 4 O at 1.56–1.71 Å; V has 4 O at 1.65–1.78 Å; Cu has 3 to 5 I/O at 1.86–2.93 Å (uncounted ones from 2.70); V–Cu contacts of 2.63–2.64 Å.
By those neighbours, no two Be share an anion; no two V share an anion; the Cu polyhedra share corners with one another and form isolated groups. All the bonds between cations and anions together form a three-dimensional network.

A calculation below may use another cell or other axes, or relax the structure again.

## Magnetism of Be3V3Cu2IO12, polymorph S3

These runs look for the magnetic ground state. They fix a Hubbard U, try several fillings of the open shells, and go on to compare spin orders where there are any to compare.

Starting structure, polymorph S3, as r²SCAN+rVV10 relaxed it
atoms  volume (Å³ an atom)
42     14.630

Our DFT code, linear response in r²SCAN+U, polymorph S3, in a first state, with U in = Cu 4.0 eV, cell repeated 1×1×1
Crystal: 42 atoms, lattice volume = 614.446 Å³
Cu (atom 36 and its equivalents): n₀ = 9.3668, χ₀ = -0.1345 eV⁻¹, χ = -0.0903 eV⁻¹, U = 3.644 eV
Cu (atom 37 and its equivalents): n₀ = 9.2647, χ₀ = -0.0873 eV⁻¹, χ = -0.0682 eV⁻¹, U = 3.215 eV
Cu (atom 38 and its equivalents): n₀ = 9.4507, χ₀ = -0.1370 eV⁻¹, χ = -0.0880 eV⁻¹, U = 4.066 eV
Cu (atom 39 and its equivalents): n₀ = 9.2601, χ₀ = -0.0883 eV⁻¹, χ = -0.0693 eV⁻¹, U = 3.109 eV

Our DFT code, linear response in r²SCAN+U, polymorph S3, in the lowest state of the search below, with U in = Cu 3.51 eV, cell repeated 1×1×1
Crystal: 42 atoms, lattice volume = 614.446 Å³
Cu (atom 36 and its equivalents): n₀ = 9.3699, χ₀ = -0.1366 eV⁻¹, χ = -0.0909 eV⁻¹, U = 3.675 eV
Cu (atom 37 and its equivalents): n₀ = 9.2682, χ₀ = -0.0896 eV⁻¹, χ = -0.0692 eV⁻¹, U = 3.282 eV
Cu (atom 38 and its equivalents): n₀ = 9.4493, χ₀ = -0.1379 eV⁻¹, χ = -0.0883 eV⁻¹, U = 4.071 eV
Cu (atom 39 and its equivalents): n₀ = 9.2653, χ₀ = -0.0908 eV⁻¹, χ = -0.0705 eV⁻¹, U = 3.174 eV

U by element, polymorph S3. The U used comes from the state before the last search, as the mean over that element's sites, and the last column is how far it moves when recalculated in that search's lowest state
element  U used (eV)  from             change (eV)
Cu       3.51         linear response  0.04

Occupation-matrix control in r²SCAN+U, polymorph S3, Cu with 9 electrons: 5 of 5 starts converged (the shell has 5 high-spin fillings), and the lowest 5 are listed
start                                  above lowest (eV an ion)  gap (eV)  moments (μB)
↑ z2 xz yz x2-y2 xy, ↓ z2 xz yz xy     0.0000                    0.67      Cu |m| 0.50 to 0.71 I +0.15,+0.14
↑ z2 xz yz x2-y2 xy, ↓ z2 xz x2-y2 xy  0.0000                    0.67      Cu |m| 0.50 to 0.71 I +0.15,+0.14
↑ z2 xz yz x2-y2 xy, ↓ z2 xz yz x2-y2  0.0000                    0.67      Cu |m| 0.50 to 0.71 I +0.15,+0.14
↑ z2 xz yz x2-y2 xy, ↓ z2 yz x2-y2 xy  0.0000                    0.67      Cu |m| 0.50 to 0.71 I +0.15,+0.14
↑ z2 xz yz x2-y2 xy, ↓ xz yz x2-y2 xy  0.2311                    0.23      Cu |m| 0.52 to 0.68 I +0.19,+0.29

Our DFT code, U-ramping in r²SCAN+U, polymorph S3 (some columns)
ramp step   1: up U = 0.0000 eV  F+E_penalty+E_count = -73317.90007153 eV  (n_scf = 27, accepted)
ramp step   2: up U = 0.2500 eV  F+E_penalty+E_count = -73317.73089080 eV  (n_scf = 11, accepted)
ramp step   3: up U = 0.5000 eV  F+E_penalty+E_count = -73317.56322989 eV  (n_scf = 12, accepted)
ramp step   4: up U = 1.0000 eV  F+E_penalty+E_count = -73317.23222731 eV  (n_scf = 13, accepted)
ramp step   5: up U = 1.5000 eV  F+E_penalty+E_count = -73316.90664310 eV  (n_scf = 13, accepted)
ramp step   6: up U = 2.2500 eV  F+E_penalty+E_count = -73316.42769743 eV  (n_scf = 14, accepted)
ramp step   7: up U = 3.0000 eV  F+E_penalty+E_count = -73315.95929603 eV  (n_scf = 14, accepted)
ramp step   8: up U = 3.5100 eV  F+E_penalty+E_count = -73315.64647183 eV  (n_scf = 13, accepted)

The routes to the ground state at that U, polymorph S3. Each is named for its start, which the run is free to leave. The fillings tried have the nominal charge's count of electrons, or one within an electron of it. Where none of them beat the state that the search began with, an element's lowest filling is that state's
route                          E (eV)        gap (eV)  moments (μB)
lowest of all                  -73315.64647  0.674     Cu +0.59,+0.68,+0.50,+0.71 I +0.15,+0.14
each element's lowest filling  -73315.64647  0.674     Cu +0.60,+0.68,+0.50,+0.71 I +0.15,+0.14
Our code's search              -73315.64647  0.674     Cu +0.59,+0.68,+0.50,+0.71 I +0.15,+0.14
U-ramping                      -73315.64647  0.674     Cu +0.59,+0.68,+0.50,+0.71 I +0.15,+0.14

Unlike fillings after relaxation of the cell and atoms in r²SCAN+U+D4, polymorph S3. The spin orders are calculated on filling 1
state      atoms  volume (Å³ an atom)  space group  E (eV)        gap (eV)  moments (μB)
filling 1  42     14.712               P1           -73318.61505  0.654     Cu +0.60,+0.68,+0.51,+0.71 I +0.15,+0.14
filling 2  42     14.712               P1           -73318.61505  0.654     Cu +0.60,+0.68,+0.51,+0.71 I +0.15,+0.14

The primitive cell to which the supercells and wavevectors below refer, and its spins, polymorph S3
a =   8.1306   0.0143  -0.0040  (Å; length 8.131)
b =   0.4304   8.3650  -0.0046  (Å; length 8.376)
c =   0.3339   0.2323   9.0855  (Å; length 9.095)
element  fractional position   moment (μB)
Cu       0.8712 0.7763 0.1328  +0.60
Cu       0.2400 0.2488 0.2518  +0.69
Cu       0.2417 0.7428 0.7381  +0.51
Cu       0.7231 0.7323 0.7449  +0.71

Collinear spin orders in r²SCAN+U, polymorph S3: the lowest 14 of 29, each against parallel spins in its own supercell (rows of the matrix on the primitive cell)
supercell    spins     above parallel (meV a primitive cell)  gap (eV)
100/010/002  uudddduu  -2.292                                 0.67
101/010/002  ududdudu  -2.001                                 0.70
100/020/001  uuuddddu  -1.222                                 0.68
101/010/002  uduududd  -1.208                                 0.69
101/011/002  uuuddddu  -1.082                                 0.72
100/010/001  uduu      -0.828                                 0.67
101/011/002  ududdudu  -0.404                                 0.70
100/010/001  udud      -0.385                                 0.68
101/011/002  uuuudddd  -0.043                                 0.70
100/010/001  uuud      0.275                                  0.66
101/011/002  uduududd  0.732                                  0.69
100/020/001  uduududd  0.820                                  0.69
100/020/001  ududdudu  1.390                                  0.69
101/011/002  udddduuu  8.560                                  0.69

The order that is called the lowest from here on, polymorph S3
uudddduu in 100/010/002

Heisenberg fit, E = −Σ J s·s′ over pairs of unit spins within 7.0 Å, polymorph S3: 29 orders, rms energy 8.190 meV, rms miss of an order that is left out 0.236 meV
pair   distance (Å)  pairs a cell  J (meV)  error (meV)
Cu–Cu  3.80–3.80     1             0.370    0.037
Cu–Cu  3.91–3.91     1             -0.032   0.037
Cu–Cu  4.22–4.22     1             -0.022   0.037
Cu–Cu  4.61–4.61     1             5.522    0.037
Cu–Cu  5.25–5.25     1             0.027    0.039
Cu–Cu  5.32–5.32     1             0.513    0.037
Cu–Cu  5.66–5.66     1             -0.111   0.036
Cu–Cu  6.04–6.04     1             -1.050   0.037
Cu–Cu  6.14–6.16     2             -0.017   0.024
Cu–Cu  6.36–6.38     2             0.013    0.019
Cu–Cu  6.39–6.39     2             0.097    0.027
Cu–Cu  6.98–6.98     1             -0.037   0.037

Our DFT code, HSE06, polymorph S3, the lowest order, run in supercell 100/010/002
Crystal: 84 atoms, lattice volume = 1235.784 Å³
Magnetization: 0.0000 μB (344.0000 up, 344.0000 down)
Absolute magnetization: 9.0401 μB (∫|ρ↑−ρ↓|, with the PAW one-centre terms)
E sigma→0 (E₀):  -146389.242524 eV

Our DFT code, HSE06, polymorph S3, a rival (uduu in 100/010/001), run in supercell 100/010/002
Crystal: 84 atoms, lattice volume = 1235.784 Å³
Magnetization: 4.0000 μB (346.0000 up, 342.0000 down)
Absolute magnetization: 9.0116 μB (∫|ρ↑−ρ↓|, with the PAW one-centre terms)
E sigma→0 (E₀):  -146389.239923 eV

That rival above the lowest order, polymorph S3. It is the closest among the orders that fit one supercell with the lowest, kept their moments before the hybrid and differ from it in the fitted pairs' alignments. The hybrid's difference is rounded to a hundredth of a meV
functional  meV a primitive cell
r²SCAN+U    1.464
HSE06       1.300
other orders that lie below that rival in r²SCAN+U and weren't run in HSE06: 4, the nearest within 0.291 meV of the lowest

Classical Monte Carlo on the fitted couplings, without anisotropy, polymorph S3. The order parameter m is the root of the spins' share in their strongest wavevector, and the other columns are the largest cell's. χ is from the net moment's mean square with nothing subtracted, so in a cell with a net moment it grows with the cell
T (K)  m, 256 spins  m, 1152 spins  m, 4000 spins  C (k_B a spin)  χ (μB/T a spin)  net moment / saturation  wavevector
0.802  0.854         0.842          0.842          1.00            0.0199           0.006                    0 0 0.5
1.06   0.819         0.794          0.789          1.12            0.0231           0.008                    0 0 0.5
1.41   0.725         0.687          0.722          1.09            0.0208           0.008                    0 0 0.5
1.88   0.648         0.618          0.610          1.13            0.0209           0.010                    0 0 0.5
2.32   0.513         0.496          0.487          0.89            0.0203           0.011                    0 0 0.5
3.08   0.394         0.247          0.147          0.79            0.019            0.012                    0.1 0 0.5
4.08   0.303         0.170          0.101          0.80            0.0191           0.014                    0.1 0 0.5
5.05   0.274         0.151          0.088          0.73            0.0161           0.014                    0.1 0 0.5

Peaks in that Monte Carlo, polymorph S3
spins  peak of m's variance (K)  maximum of smoothed C (K)  its height (k_B a spin)
256    2.4                       1.52                       1.19
1152   2.67                      2.67                       1.28
4000   2.67                      2                          1.20
peak of m's variance for 8 sets of couplings drawn from the fit's errors, each cooled through half as many temperatures, 256 spins (K): 2.98, 2.22, 1.83, 3.07, 1.65, 2.5, 2.29, 2.92
their standard deviation (K): 0.53
m at the lowest temperature (0.525 K), from the smallest cell to the largest: 0.904, 0.882, 0.901
the largest cell's strongest wavevector at the 24 temperatures below the peak: 0 0 0.5 at 24
its highest m there: 0.901

The lowest order after its own relaxation in r²SCAN+U+D4, polymorph S3. A supercell has its own k-mesh, so this energy doesn't compare with the primitive cell's
state         atoms  volume (Å³ an atom)  space group  E (eV)         gap (eV)  moments (μB)
lowest order  84     14.712               P1           -146637.23471  0.666     Cu +0.60,+0.68,-0.51,-0.71,-0.60,-0.68,+0.51,+0.71 I -0.15,-0.14,+0.15,+0.14



Our DFT code, the lowest of the runs with spin–orbit coupling, polymorph S3. Fully relativistic potentials give this energy a zero of its own.
r²SCAN+U gives a shell that isn't half full too little orbital moment, in an f shell by several times, so its orbital and total moments here are unreliable
Magnetization: |M| = 0.0000 μB,  M = (+0.0000, -0.0000, -0.0000) μB
E sigma→0 (E₀):  -146557.836948 eV
--- Hubbard shell moments (per corrected site; Tr N in electrons; μ in μ_B) ---
  shell 0 (Cu): Tr N=9.3780  μ_S=(+0.2178, +0.4204, -0.2744)  μ_L=(+0.0233, +0.0419, -0.0096)  μ=(+0.2411, +0.4623, -0.2841)
  shell 1 (Cu): Tr N=9.2701  μ_S=(+0.2521, +0.4872, -0.3195)  μ_L=(+0.0253, +0.0301, -0.0031)  μ=(+0.2774, +0.5173, -0.3227)
  shell 2 (Cu): Tr N=9.4649  μ_S=(-0.1789, -0.3438, +0.2265)  μ_L=(-0.0002, +0.0052, +0.0007)  μ=(-0.1791, -0.3385, +0.2272)
  shell 3 (Cu): Tr N=9.2668  μ_S=(-0.2630, -0.5083, +0.3339)  μ_L=(-0.0294, -0.0340, +0.0026)  μ=(-0.2925, -0.5423, +0.3365)
  shell 4 (Cu): Tr N=9.3780  μ_S=(-0.2178, -0.4204, +0.2744)  μ_L=(-0.0233, -0.0419, +0.0096)  μ=(-0.2411, -0.4623, +0.2841)
  (the other shells' lines are left out)

Our DFT code, high-frequency dielectric tensor by linear response in HSE06, polymorph S3, and the hybrid's share of exact exchange
  3.623   -0.138   -0.379
 -0.138    3.313   -0.004
 -0.379   -0.004    3.640
3 / trace = 3 / 10.576 = 0.284
Our DFT code warned that the k-mesh looks too coarse for this response.

On the structure relaxed in r2SCAN+EpsX+D4, polymorph S3 (84 atoms, P1, 14.469 Å³ an atom). The gaps are between the points of a coarse k-mesh, and so are upper limits
method and order                E (eV)         gap (eV)  net moment (μB)  moments (μB)
r2SCAN+EpsX+D4, lowest order    -146574.65165  3.352     0.0              Cu +0.75,+0.78,-0.67,-0.80,-0.75,-0.78,+0.67,+0.80 I -0.10,-0.10,+0.10,+0.10
r2SCAN+EpsX+D4, parallel spins  -146574.65047  3.332     8.0              Cu +0.75,+0.78,+0.67,+0.80,+0.75,+0.78,+0.67,+0.80 I +0.10,+0.10,+0.10,+0.10
HSE06+D4, lowest order          -146402.09677  1.821     0.0              Cu +0.67,+0.73,-0.59,-0.75,-0.67,-0.73,+0.59,+0.75 I -0.12,-0.12,+0.12,+0.12

The lowest order's own cell after that relaxation, and its moments over 0.3 μB, polymorph S3
a =   8.0939   0.0137  -0.0089  (Å; length 8.094)
b =   0.4279   8.3408  -0.0075  (Å; length 8.352)
c =   0.6539   0.4574  18.0040  (Å; length 18.022)
element  fractional position   moment (μB)
Cu       0.8690 0.7732 0.0663  +0.75
Cu       0.2401 0.2482 0.1256  +0.78
Cu       0.2464 0.7395 0.3673  -0.67
Cu       0.7245 0.7342 0.3733  -0.80
Cu       0.8690 0.7732 0.5663  -0.75
Cu       0.2401 0.2482 0.6256  -0.78
Cu       0.2464 0.7395 0.8673  +0.67
Cu       0.7245 0.7342 0.8733  +0.80

### Limits

An order is the lowest only among the collinear ones that were tried, and on the one state of the open shells that they started from. Any temperature is for classical spins with fitted couplings. For an open f shell that isn't half filled, those leave out the shell's large anisotropy, and the temperature is no prediction.

## Charges and bonding of Be3V3Cu2IO12 in polymorph S3

It is one ordered structure, in space group P1.

Bader's analysis divides space at the surfaces across which the electron density has no gradient, so that each nucleus has a basin. The basins were found in the density of all electrons, rebuilt from the projector-augmented waves, with the weights of Yu and Trinkle in critic2. The smooth valence density was then added up in them, since a grid can't resolve the cusps at the nuclei.

The cell has 42 atoms, and these vectors in Å, which fix the axes x, y and z and all fractional coordinates: a₁ = (8.1127, 0.0220, -0.0008); a₂ = (0.4374, 8.3391, 0.0039); a₃ = (0.3370, 0.2410, 9.0837). The density is that of r²SCAN+rVV10 in VASP at 600 eV, on a 2×2×2 mesh of k-points, and is tabulated on a grid of 120×120×144 points. A Hubbard U − J of 3.4 eV on the d shell of Cu is added, as calculated in VASP for this composition, chosen within the range tried to match HSE06's moment, and the structure is kept as it was relaxed, without a U and with the relaxation's own spins. The spins are in the lowest collinear order that was found for a cell of 42 atoms, with opposed sublattices.

```
       N       E                     dE             d eps       ncg     rms          rms(c)
DAV:   1     0.996889502244E+04    0.99689E+04   -0.14569E+05  7160   0.247E+03
DAV:   2     0.232858152881E+04   -0.76403E+04   -0.71962E+04  8160   0.117E+03
DAV:   3     0.118688951518E+03   -0.22099E+04   -0.20487E+04 12016   0.832E+02
DAV:   4    -0.494377439196E+03   -0.61307E+03   -0.56070E+03 13020   0.570E+02
DAV:   5    -0.628292595380E+03   -0.13392E+03   -0.12925E+03 13056   0.342E+02
DAV:   6    -0.648590233450E+03   -0.20298E+02   -0.20040E+02 13056   0.138E+02    0.678E+01
DAV:   7    -0.447249677060E+03    0.20134E+03   -0.12355E+02 11760   0.171E+02    0.382E+01
DAV:   8    -0.448909020763E+03   -0.16593E+01   -0.18744E+02 12672   0.129E+02    0.468E+01
DAV:   9    -0.437368204370E+03    0.11541E+02   -0.40645E+01 12384   0.924E+01    0.313E+01
DAV:  10    -0.437179606072E+03    0.18860E+00   -0.49606E+00 12688   0.175E+01    0.302E+01
DAV:  11    -0.437539449190E+03   -0.35984E+00   -0.79850E-01 12672   0.109E+01    0.325E+01
DAV:  12    -0.437043096566E+03    0.49635E+00   -0.14827E+00 12584   0.115E+01    0.261E+01
DAV:  13    -0.441901294827E+03   -0.48582E+01   -0.36294E+01 12496   0.488E+01    0.322E+01
DAV:  14    -0.437217269459E+03    0.46840E+01   -0.13492E+01 12328   0.273E+01    0.198E+01
DAV:  15    -0.436833548099E+03    0.38372E+00   -0.18842E+00 12888   0.147E+01    0.156E+01
DAV:  16    -0.436710186323E+03    0.12336E+00   -0.54450E-01 12616   0.727E+00    0.124E+01
DAV:  17    -0.436598430787E+03    0.11176E+00   -0.22986E-01 12472   0.441E+00    0.103E+01
DAV:  18    -0.436347424847E+03    0.25101E+00   -0.46691E-01 12168   0.510E+00    0.575E+00
DAV:  19    -0.436179416204E+03    0.16801E+00   -0.10458E+00 12552   0.708E+00    0.643E-01
DAV:  20    -0.436189012926E+03   -0.95967E-02   -0.80374E-02 12224   0.388E+00    0.757E-01
DAV:  21    -0.436188965947E+03    0.46979E-04   -0.11577E-02 12136   0.120E+00    0.504E-01
DAV:  22    -0.436188854491E+03    0.11146E-03   -0.14211E-03 12328   0.323E-01    0.480E-01
DAV:  23    -0.436189045770E+03   -0.19128E-03   -0.26832E-04 10376   0.181E-01    0.458E-01
DAV:  24    -0.436189417734E+03   -0.37196E-03   -0.37644E-03 12072   0.124E+00    0.339E-01
DAV:  25    -0.436189175963E+03    0.24177E-03   -0.39162E-03 12496   0.577E-01    0.166E-01
DAV:  26    -0.436189179622E+03   -0.36585E-05   -0.40377E-04 10192   0.365E-01    0.149E-01
DAV:  27    -0.436189042937E+03    0.13668E-03   -0.48040E-04 11608   0.303E-01    0.960E-02
DAV:  28    -0.436189035049E+03    0.78888E-05   -0.12411E-04  9616   0.157E-01
   1 F= -.43618904E+03 E0= -.43618904E+03  d E =-.191273E-93  mag=     2.0000
```

This is critic2's table, with the atoms in order of atomic number. Volumes are in bohr³, each of 0.14818 Å³. The last column has the valence electrons in each basin, and the columns cp, ncp and mult, which label the sites, aren't used. Nor are Pop and Lap, the sums of the whole density and its Laplacian, which the cusps spoil.

```
* Integrated atomic properties
# Integrable properties 1 to 4
# Id   cp   ncp   Name  Z   mult     Volume            Pop             Lap          electrons
  1    1    1      Be   4   --   9.58260468E+00  2.23582113E+00  2.73435344E-02  2.54245955E-01
  2    2    2      Be   4   --   9.67829355E+00  2.23460174E+00 -1.26303753E-02  2.53971364E-01
  3    3    3      Be   4   --   9.47517329E+00  2.24164287E+00  3.07833954E-02  2.59387512E-01
  4    4    4      Be   4   --   9.66823396E+00  2.24224978E+00  2.00936347E-02  2.57386618E-01
  5    5    5      Be   4   --   9.65469833E+00  2.24186196E+00  1.16596316E-02  2.57791515E-01
  6    6    6      Be   4   --   9.56859067E+00  2.23785029E+00  1.28585001E-02  2.54850886E-01
  7    7    7      O    8   --   1.01315882E+02  9.24444805E+00  1.28927515E-01  7.18477080E+00
  8    8    8      O    8   --   1.15408101E+02  9.09842104E+00  4.80460030E-02  7.08894815E+00
  9    9    9      O    8   --   9.60162500E+01  9.17640456E+00 -2.14249690E-01  7.21332676E+00
  10   10   10     O    8   --   1.17724370E+02  9.08844503E+00  5.70921798E-03  7.10121073E+00
  11   11   11     O    8   --   9.69112510E+01  9.09787562E+00 -2.67836501E-02  7.14774869E+00
  12   12   12     O    8   --   1.10564302E+02  9.17110451E+00 -2.98281185E-02  7.20413288E+00
  13   13   13     O    8   --   1.22592701E+02  9.06313464E+00  6.80793358E-02  7.10658529E+00
  14   14   14     O    8   --   1.34416221E+02  9.11466571E+00  4.08124221E-02  7.08583239E+00
  15   15   15     O    8   --   1.05278756E+02  9.19067420E+00  8.47540360E-02  7.22841945E+00
  16   16   16     O    8   --   1.11083628E+02  9.22334972E+00  4.51186942E-02  7.20592104E+00
  17   17   17     O    8   --   1.12872122E+02  9.15009894E+00  2.78385516E-02  7.18223335E+00
  18   18   18     O    8   --   1.14174122E+02  9.27343095E+00  8.13087604E-04  7.24442086E+00
  19   19   19     O    8   --   1.02353895E+02  9.16393053E+00  3.14201768E-02  7.15742109E+00
  20   20   20     O    8   --   1.48387577E+02  9.16842253E+00 -3.99382297E-03  7.17655926E+00
  21   21   21     O    8   --   1.38078433E+02  9.09659610E+00  9.06634080E-03  7.09685281E+00
  22   22   22     O    8   --   1.26076981E+02  9.07391069E+00 -1.16538813E-01  7.09179054E+00
  23   23   23     O    8   --   1.29302363E+02  9.08033187E+00 -1.23659702E-01  7.12542521E+00
  24   24   24     O    8   --   1.31357813E+02  9.17580124E+00  1.70061815E-02  7.17322484E+00
  25   25   25     O    8   --   9.31452008E+01  9.23257014E+00 -1.58740410E-01  7.26681800E+00
  26   26   26     O    8   --   1.12717760E+02  9.11742897E+00 -9.72781671E-04  7.15559478E+00
  27   27   27     O    8   --   9.43558844E+01  9.22463565E+00  4.61470639E-02  7.23055084E+00
  28   28   28     O    8   --   1.25549363E+02  9.05512879E+00  2.74083140E-01  7.08911337E+00
  29   29   29     O    8   --   1.22915965E+02  9.13297025E+00 -3.66448570E-01  7.14846673E+00
  30   30   30     O    8   --   9.11843426E+01  9.18646939E+00  2.29375637E-02  7.17493906E+00
  31   31   31     V    23  --   5.32402095E+01  1.96888643E+01  2.96259847E-02  1.07245634E+01
  32   32   32     V    23  --   5.26505081E+01  1.97971367E+01 -5.70045854E-03  1.07289517E+01
  33   33   33     V    23  --   5.21159347E+01  2.19414867E+01  3.55792642E-02  1.07423991E+01
  34   34   34     V    23  --   5.35881700E+01  2.01535245E+01 -8.84626815E-03  1.07506725E+01
  35   35   35     V    23  --   5.28546593E+01  2.01671619E+01 -1.33759487E-02  1.07591612E+01
  36   36   36     V    23  --   5.28430584E+01  2.04346009E+01  2.39557676E-02  1.07405610E+01
  37   37   37     Cu   29  --   8.85302448E+01  2.65364700E+01 -6.45186480E-02  1.78967393E+01
  38   38   38     Cu   29  --   1.02934421E+02  2.72955036E+01  1.43544777E-02  1.77490255E+01
  39   39   39     Cu   29  --   8.09602091E+01  3.01210753E+01 -7.43647049E-02  1.80095124E+01
  40   40   40     Cu   29  --   6.94214870E+01  2.93620477E+01  5.34597795E-02  1.77954127E+01
  41   41   41     I    53  --   3.26904361E+02  5.17237663E+01  2.83297154E-01  7.33858788E+00
  42   42   42     I    53  --   3.49034822E+02  5.16829195E+01 -1.73118493E-01  7.34647030E+00
------------------------------------------------------------------------------------------------
  Sum                            4.14648896E+03  5.71938834E+02 -5.69511105E-12  3.23999998E+02
```

critic2 took 7.1 s, reading the grids included, with 16 threads (AMD EPYC).

The basins hold 324.000 of the cell's 324 valence electrons, and fill 614.45 of its 614.45 Å³. An atom's charge is the valence count that the calculation gives it, less the electrons N in its basin. Its radius is that of a sphere of the basin's volume.

The moments are sums of VASP's spin density in soft-edged spheres round the atoms, as large as can be without overlapping (radii Cu 0.84 Å, I 1.16 Å). They miss the spin between the spheres, so they can lie below VASP's projected moments.

| Site | Atoms | Fractional position | Valence | N | Charge (e) | Volume (Å³) | Radius (Å) | Moment in a sphere (μB) |
| --- | --- | --- | --- | --- | --- | --- | --- | --- |
| Be1 | 1 | 0.259 0.929 0.476 | 2 | 0.254 | +1.746 | 1.42 | 0.70 | 0.00 |
| Be2 | 1 | 0.721 0.070 0.523 | 2 | 0.254 | +1.746 | 1.43 | 0.70 | 0.00 |
| Be3 | 1 | 0.945 0.509 0.253 | 2 | 0.259 | +1.741 | 1.40 | 0.69 | 0.00 |
| Be4 | 1 | 0.561 0.760 0.992 | 2 | 0.257 | +1.743 | 1.43 | 0.70 | 0.00 |
| Be5 | 1 | 0.425 0.235 0.011 | 2 | 0.258 | +1.742 | 1.43 | 0.70 | 0.00 |
| Be6 | 1 | 0.027 0.461 0.758 | 2 | 0.255 | +1.745 | 1.42 | 0.70 | 0.00 |
| V1 | 1 | 0.755 0.422 0.988 | 13 | 10.725 | +2.275 | 7.89 | 1.23 | +0.01 |
| V2 | 1 | 0.227 0.570 0.024 | 13 | 10.729 | +2.271 | 7.80 | 1.23 | 0.00 |
| V3 | 1 | 0.449 0.031 0.750 | 13 | 10.742 | +2.258 | 7.72 | 1.23 | +0.01 |
| V4 | 1 | 0.057 0.256 0.498 | 13 | 10.751 | +2.249 | 7.94 | 1.24 | +0.01 |
| V5 | 1 | 0.919 0.736 0.505 | 13 | 10.759 | +2.241 | 7.83 | 1.23 | -0.01 |
| V6 | 1 | 0.535 0.973 0.255 | 13 | 10.741 | +2.259 | 7.83 | 1.23 | 0.00 |
| Cu1 | 1 | 0.871 0.778 0.134 | 19 | 17.897 | +1.103 | 13.12 | 1.46 | +0.66 |
| Cu2 | 1 | 0.240 0.249 0.252 | 19 | 17.749 | +1.251 | 15.25 | 1.54 | -0.72 |
| Cu3 | 1 | 0.242 0.741 0.738 | 19 | 18.009 | +0.991 | 12.00 | 1.42 | +0.58 |
| Cu4 | 1 | 0.726 0.734 0.745 | 19 | 17.795 | +1.205 | 10.29 | 1.35 | +0.74 |
| I1 | 1 | 0.988 0.951 0.922 | 7 | 7.339 | -0.339 | 48.44 | 2.26 | +0.12 |
| I2 | 1 | 0.472 0.556 0.610 | 7 | 7.346 | -0.346 | 51.72 | 2.31 | +0.11 |
| O1 | 1 | 0.917 0.600 0.655 | 6 | 7.185 | -1.185 | 15.01 | 1.53 | +0.06 |
| O2 | 1 | 0.121 0.341 0.646 | 6 | 7.089 | -1.089 | 17.10 | 1.60 | 0.00 |
| O3 | 1 | 0.562 0.877 0.843 | 6 | 7.213 | -1.213 | 14.23 | 1.50 | +0.05 |
| O4 | 1 | 0.354 0.151 0.873 | 6 | 7.101 | -1.101 | 17.44 | 1.61 | 0.00 |
| O5 | 1 | 0.778 0.879 0.573 | 6 | 7.148 | -1.148 | 14.36 | 1.51 | +0.06 |
| O6 | 1 | 0.202 0.113 0.425 | 6 | 7.204 | -1.204 | 16.38 | 1.58 | -0.06 |
| O7 | 1 | 0.103 0.812 0.477 | 6 | 7.107 | -1.107 | 18.17 | 1.63 | 0.00 |
| O8 | 1 | 0.874 0.182 0.530 | 6 | 7.086 | -1.086 | 19.92 | 1.68 | 0.00 |
| O9 | 1 | 0.643 0.846 0.128 | 6 | 7.228 | -1.228 | 15.60 | 1.55 | +0.04 |
| O10 | 1 | 0.411 0.118 0.161 | 6 | 7.206 | -1.206 | 16.46 | 1.58 | -0.05 |
| O11 | 1 | 0.856 0.663 0.342 | 6 | 7.182 | -1.182 | 16.73 | 1.59 | +0.03 |
| O12 | 1 | 0.067 0.391 0.344 | 6 | 7.244 | -1.244 | 16.92 | 1.59 | -0.06 |
| O13 | 1 | 0.060 0.627 0.137 | 6 | 7.157 | -1.157 | 15.17 | 1.54 | +0.04 |
| O14 | 1 | 0.814 0.426 0.164 | 6 | 7.177 | -1.177 | 21.99 | 1.74 | 0.00 |
| O15 | 1 | 0.671 0.060 0.354 | 6 | 7.097 | -1.097 | 20.46 | 1.70 | +0.01 |
| O16 | 1 | 0.407 0.872 0.366 | 6 | 7.092 | -1.092 | 18.68 | 1.65 | 0.00 |
| O17 | 1 | 0.380 0.695 0.030 | 6 | 7.125 | -1.125 | 19.16 | 1.66 | +0.01 |
| O18 | 1 | 0.600 0.298 0.976 | 6 | 7.173 | -1.173 | 19.47 | 1.67 | 0.00 |
| O19 | 1 | 0.696 0.623 0.935 | 6 | 7.267 | -1.267 | 13.80 | 1.49 | +0.04 |
| O20 | 1 | 0.287 0.377 0.079 | 6 | 7.156 | -1.156 | 16.70 | 1.59 | -0.03 |
| O21 | 1 | 0.303 0.934 0.649 | 6 | 7.231 | -1.231 | 13.98 | 1.49 | +0.03 |
| O22 | 1 | 0.571 0.128 0.631 | 6 | 7.089 | -1.089 | 18.60 | 1.64 | 0.00 |
| O23 | 1 | 0.915 0.372 0.874 | 6 | 7.149 | -1.149 | 18.21 | 1.63 | +0.01 |
| O24 | 1 | 0.160 0.567 0.844 | 6 | 7.175 | -1.175 | 13.51 | 1.48 | +0.03 |

For an error bar the charges were found again in r²SCAN+U with lighter settings: 500 eV, a 1×1×1 mesh, a grid of 96×100×108 points and no rVV10.

```
* Integrated atomic properties
# Integrable properties 1 to 4
# Id   cp   ncp   Name  Z   mult     Volume            Pop             Lap          electrons
  1    1    1      Be   4   --   9.72822787E+00  2.24338971E+00 -3.57319996E-03  2.57771246E-01
  2    2    2      Be   4   --   9.80924181E+00  2.24069288E+00  5.27455975E-02  2.57282549E-01
  3    3    3      Be   4   --   9.64891409E+00  2.24730366E+00  5.39987590E-02  2.63811920E-01
  4    4    4      Be   4   --   9.78084854E+00  2.25909628E+00  7.98706234E-02  2.60345566E-01
  5    5    5      Be   4   --   9.76316472E+00  2.24249264E+00  1.24871936E-02  2.60877658E-01
  6    6    6      Be   4   --   9.67962130E+00  2.24274622E+00  2.75729540E-02  2.58212137E-01
  7    7    7      O    8   --   1.01397302E+02  9.32424473E+00 -1.51436188E-01  7.18105645E+00
  8    8    8      O    8   --   1.15211602E+02  9.08039296E+00 -1.26409491E-01  7.08197499E+00
  9    9    9      O    8   --   9.59533416E+01  9.34054677E+00 -9.82244276E-01  7.20858849E+00
  10   10   10     O    8   --   1.17466869E+02  9.15548869E+00 -6.00212325E-02  7.09398355E+00
  11   11   11     O    8   --   9.71343837E+01  9.17104443E+00 -2.41919920E-01  7.14417715E+00
  12   12   12     O    8   --   1.10883334E+02  9.17407245E+00 -1.75142198E-01  7.19983231E+00
  13   13   13     O    8   --   1.22475548E+02  9.08148454E+00 -5.58228114E-02  7.09987231E+00
  14   14   14     O    8   --   1.34745534E+02  9.21652898E+00 -7.85839773E-02  7.08039014E+00
  15   15   15     O    8   --   1.04826179E+02  9.17832426E+00 -1.65431080E-02  7.22290718E+00
  16   16   16     O    8   --   1.10817073E+02  9.13430953E+00 -2.12378357E-01  7.20062200E+00
  17   17   17     O    8   --   1.12045398E+02  9.26053747E+00 -1.53910136E-02  7.17510525E+00
  18   18   18     O    8   --   1.14076777E+02  9.24022592E+00 -1.01234963E-01  7.23930344E+00
  19   19   19     O    8   --   1.02167054E+02  9.12948370E+00 -7.18476766E-02  7.15347257E+00
  20   20   20     O    8   --   1.48346461E+02  9.14008418E+00  1.76870502E-01  7.17221444E+00
  21   21   21     O    8   --   1.37996613E+02  9.08299736E+00  3.88728009E-02  7.08960944E+00
  22   22   22     O    8   --   1.25574916E+02  9.06173997E+00 -2.50005864E-01  7.08443273E+00
  23   23   23     O    8   --   1.29380054E+02  9.01921912E+00 -2.05753352E-01  7.11981313E+00
  24   24   24     O    8   --   1.31633287E+02  9.08674827E+00 -2.71450131E-02  7.16839815E+00
  25   25   25     O    8   --   9.32291155E+01  9.34449213E+00 -4.29855283E-02  7.26108006E+00
  26   26   26     O    8   --   1.12787656E+02  9.04326835E+00 -2.70505133E-02  7.15090780E+00
  27   27   27     O    8   --   9.40661608E+01  9.28442657E+00 -2.93265084E-02  7.22316903E+00
  28   28   28     O    8   --   1.25336476E+02  9.18556947E+00 -1.42576799E-01  7.08174506E+00
  29   29   29     O    8   --   1.22819653E+02  9.14100090E+00  3.28148694E-01  7.14269930E+00
  30   30   30     O    8   --   9.09000268E+01  9.12713911E+00 -1.19097029E-01  7.16801997E+00
  31   31   31     V    23  --   5.37219779E+01  1.96622918E+01  9.04717989E-02  1.07428731E+01
  32   32   32     V    23  --   5.33325337E+01  2.01214397E+01  3.47016436E-01  1.07468222E+01
  33   33   33     V    23  --   5.24869729E+01  2.88420104E+01  7.13479200E-02  1.07593081E+01
  34   34   34     V    23  --   5.38979114E+01  1.93958902E+01  7.08514639E-02  1.07664930E+01
  35   35   35     V    23  --   5.29491303E+01  1.94247793E+01  6.10909960E-02  1.07750933E+01
  36   36   36     V    23  --   5.31506121E+01  1.94758554E+01  3.64940788E-02  1.07584388E+01
  37   37   37     Cu   29  --   8.79321899E+01  2.63511533E+01  9.13546678E-03  1.78970922E+01
  38   38   38     Cu   29  --   1.02125482E+02  3.02332461E+01  4.68737443E-02  1.77480588E+01
  39   39   39     Cu   29  --   8.09180215E+01  2.76657472E+01  3.79526093E-01  1.80142143E+01
  40   40   40     Cu   29  --   6.91424593E+01  2.61984810E+01 -3.21293181E-02  1.77926551E+01
  41   41   41     I    53  --   3.27683215E+02  5.21013249E+01  1.90084464E-01  7.34413073E+00
  42   42   42     I    53  --   3.49467627E+02  5.09468370E+01  1.09515875E+00  7.35313791E+00
------------------------------------------------------------------------------------------------
  Sum                            4.14648896E+03  5.73898148E+02  4.51061410E-12  3.23999994E+02
```

critic2 took 3.3 s, reading the grids included, with 16 threads (AMD EPYC).

Then they were found with those settings in the hybrid HSE06, with no U.

```
       N       E                     dE             d eps       ncg     rms          rms(c)
DAV:   1    -0.375612208347E+03   -0.37561E+03   -0.56748E+00  1424   0.330E+01    0.420E+00
DAV:   2    -0.375278794858E+03    0.33341E+00   -0.63207E-01  1424   0.123E+01    0.178E+00
DAV:   3    -0.375323606505E+03   -0.44812E-01   -0.28308E-01  1440   0.701E+00    0.207E+00
DAV:   4    -0.375305236202E+03    0.18370E-01   -0.43599E-02  1408   0.267E+00    0.140E+00
DAV:   5    -0.375305558233E+03   -0.32203E-03   -0.36955E-02  1344   0.233E+00    0.829E-01
DAV:   6    -0.375305239637E+03    0.31860E-03   -0.13972E-03   592   0.131E+00    0.595E-01
DAV:   7    -0.375304794907E+03    0.44473E-03   -0.96268E-04   576   0.754E-01    0.435E-01
DAV:   8    -0.375305147763E+03   -0.35286E-03   -0.47654E-03   880   0.474E-01    0.351E-01
DAV:   9    -0.375305111046E+03    0.36716E-04   -0.55025E-04   528   0.452E-01    0.265E-01
DAV:  10    -0.375305117354E+03   -0.63073E-05   -0.42360E-04   528   0.275E-01    0.201E-01
DAV:  11    -0.375305119029E+03   -0.16754E-05   -0.26906E-04   528   0.238E-01    0.152E-01
DAV:  12    -0.375305132291E+03   -0.13262E-04   -0.24272E-04   480   0.197E-01    0.115E-01
DAV:  13    -0.375305146362E+03   -0.14071E-04   -0.17905E-04   480   0.197E-01    0.872E-02
DAV:  14    -0.375305160131E+03   -0.13769E-04   -0.14844E-04   480   0.169E-01
   1 F= -.37530516E+03 E0= -.37530516E+03  d E =-.227675E-49  mag=     2.0000
```

```
* Integrated atomic properties
# Integrable properties 1 to 4
# Id   cp   ncp   Name  Z   mult     Volume            Pop             Lap          electrons
  1    1    1      Be   4   --   9.87249332E+00  2.25208394E+00 -4.14006620E-03  2.66207436E-01
  2    2    2      Be   4   --   9.95591927E+00  2.24932530E+00  5.13428014E-02  2.65652405E-01
  3    3    3      Be   4   --   9.79692450E+00  2.25638049E+00  5.35481921E-02  2.72635240E-01
  4    4    4      Be   4   --   9.93215865E+00  2.26804537E+00  8.08273455E-02  2.69024479E-01
  5    5    5      Be   4   --   9.91071839E+00  2.25126380E+00  1.18781954E-02  2.69402236E-01
  6    6    6      Be   4   --   9.82827160E+00  2.25163378E+00  2.68732078E-02  2.66840906E-01
  7    7    7      O    8   --   1.01373354E+02  9.33928508E+00 -1.24889835E-01  7.19624732E+00
  8    8    8      O    8   --   1.15342315E+02  9.09438361E+00 -1.28170701E-01  7.09635141E+00
  9    9    9      O    8   --   9.59691302E+01  9.35608235E+00 -9.55385147E-01  7.22426762E+00
  10   10   10     O    8   --   1.17579255E+02  9.16881213E+00 -6.33469580E-02  7.10767835E+00
  11   11   11     O    8   --   9.70955496E+01  9.18560274E+00 -2.46653279E-01  7.15881830E+00
  12   12   12     O    8   --   1.10777900E+02  9.18834404E+00 -1.77506892E-01  7.21437824E+00
  13   13   13     O    8   --   1.22563404E+02  9.09395521E+00 -5.68440710E-02  7.11242479E+00
  14   14   14     O    8   --   1.34993078E+02  9.23018578E+00 -7.88837638E-02  7.09456439E+00
  15   15   15     O    8   --   1.04750517E+02  9.19362892E+00 -1.25832559E-02  7.23816935E+00
  16   16   16     O    8   --   1.10698763E+02  9.15015893E+00 -2.14933037E-01  7.21659539E+00
  17   17   17     O    8   --   1.12098665E+02  9.27776551E+00 -1.52361783E-02  7.19231720E+00
  18   18   18     O    8   --   1.13845251E+02  9.25384732E+00 -1.10190418E-01  7.25318807E+00
  19   19   19     O    8   --   1.02181221E+02  9.14485189E+00 -7.80579769E-02  7.16879865E+00
  20   20   20     O    8   --   1.48800870E+02  9.15566524E+00  1.86785396E-01  7.18784699E+00
  21   21   21     O    8   --   1.38294544E+02  9.09667966E+00  4.02121657E-02  7.10362016E+00
  22   22   22     O    8   --   1.25806010E+02  9.07536837E+00 -2.45454378E-01  7.09828364E+00
  23   23   23     O    8   --   1.29436863E+02  9.03036169E+00 -2.13174759E-01  7.13091205E+00
  24   24   24     O    8   --   1.31655049E+02  9.10128310E+00 -2.92541369E-02  7.18297110E+00
  25   25   25     O    8   --   9.31717511E+01  9.35993555E+00 -4.20415674E-02  7.27636190E+00
  26   26   26     O    8   --   1.12745761E+02  9.05857435E+00 -4.21312636E-03  7.16624204E+00
  27   27   27     O    8   --   9.41522395E+01  9.30134106E+00 -6.33990836E-02  7.24007228E+00
  28   28   28     O    8   --   1.25542296E+02  9.19941268E+00 -1.52943149E-01  7.09606412E+00
  29   29   29     O    8   --   1.22984741E+02  9.15615359E+00  3.33978918E-01  7.15800942E+00
  30   30   30     O    8   --   9.10170428E+01  9.14367525E+00 -1.27117994E-01  7.18443342E+00
  31   31   31     V    23  --   5.32808161E+01  1.96003633E+01  8.20959281E-02  1.06806378E+01
  32   32   32     V    23  --   5.28641215E+01  2.00551397E+01  3.33028116E-01  1.06801459E+01
  33   33   33     V    23  --   5.20805783E+01  2.87800608E+01  6.66150159E-02  1.06963954E+01
  34   34   34     V    23  --   5.34600375E+01  1.93345596E+01  6.41109010E-02  1.07048186E+01
  35   35   35     V    23  --   5.25252198E+01  1.93617541E+01  5.89976766E-02  1.07116134E+01
  36   36   36     V    23  --   5.27439909E+01  1.94140600E+01  3.35131596E-02  1.06962908E+01
  37   37   37     Cu   29  --   8.83067827E+01  2.63503330E+01  4.33679925E-03  1.78959923E+01
  38   38   38     Cu   29  --   1.02090192E+02  3.02234000E+01  4.38628474E-02  1.77381958E+01
  39   39   39     Cu   29  --   8.14051836E+01  2.76704699E+01  3.59756750E-01  1.80186147E+01
  40   40   40     Cu   29  --   6.94173574E+01  2.61927113E+01 -2.69121773E-02  1.77866477E+01
  41   41   41     I    53  --   3.27284762E+02  5.20983120E+01  2.62493853E-01  7.34176126E+00
  42   42   42     I    53  --   3.48857867E+02  5.09334546E+01  1.07707468E+00  7.34050106E+00
------------------------------------------------------------------------------------------------
  Sum                            4.14648896E+03  5.73898705E+02  2.09054996E-12  3.23999994E+02
```

The error bar is the root of the sum of the squares of the two changes in each element's mean. It covers the settings and the choice between these two functionals, and not the choice of how to divide space.

| Element | First run (e) | Lighter settings (e) | HSE06 (e) | ± |
| --- | --- | --- | --- | --- |
| Be | +1.744 | +1.740 | +1.732 | 0.009 |
| V | +2.259 | +2.242 | +2.305 | 0.065 |
| Cu | +1.137 | +1.137 | +1.140 | 0.003 |
| I | -0.343 | -0.349 | -0.341 | 0.010 |
| O | -1.162 | -1.156 | -1.171 | 0.016 |

Hirshfeld's rule divides space otherwise. It shares the density at each point among the atoms in proportion to their free, neutral densities, and usually gives smaller charges. Here it was applied to the smooth valence density of the first run.

```
* Integrated atomic properties
# Integrable properties 1 to 4
# Id   cp   ncp   Name  Z   mult     Volume            Pop             Lap          electrons
  1    1    1      Be   4   --   8.91016461E+01  3.77709186E+00  3.97813921E+00  1.82632685E+00
  2    2    2      Be   4   --   1.01081239E+02  3.75569939E+00  3.95832611E+00  1.80505483E+00
  3    3    3      Be   4   --   9.10097307E+01  3.78641017E+00  3.95111218E+00  1.83816367E+00
  4    4    4      Be   4   --   8.20258974E+01  3.79242934E+00  3.96875305E+00  1.83996504E+00
  5    5    5      Be   4   --   9.28129322E+01  3.77225120E+00  3.94185803E+00  1.82053595E+00
  6    6    6      Be   4   --   8.52475829E+01  3.77656205E+00  3.97525573E+00  1.82396716E+00
  7    7    7      O    8   --   5.87695452E+01  8.34191647E+00 -2.27254256E+00  6.28233770E+00
  8    8    8      O    8   --   6.81204840E+01  8.28262369E+00 -2.03454026E+00  6.26777637E+00
  9    9    9      O    8   --   5.64131968E+01  8.26342477E+00 -2.23530792E+00  6.30058976E+00
  10   10   10     O    8   --   6.94394770E+01  8.26842761E+00 -2.02516908E+00  6.27575170E+00
  11   11   11     O    8   --   5.79037341E+01  8.22064422E+00 -2.19791887E+00  6.27060663E+00
  12   12   12     O    8   --   5.96643618E+01  8.25418829E+00 -2.24692417E+00  6.28695839E+00
  13   13   13     O    8   --   6.73097469E+01  8.22595301E+00 -2.11021523E+00  6.26546801E+00
  14   14   14     O    8   --   7.17649016E+01  8.29126200E+00 -2.07780883E+00  6.25730551E+00
  15   15   15     O    8   --   5.85969663E+01  8.26459441E+00 -2.24084120E+00  6.30245891E+00
  16   16   16     O    8   --   6.06145730E+01  8.31714133E+00 -2.21346760E+00  6.30075672E+00
  17   17   17     O    8   --   6.38910777E+01  8.25946759E+00 -2.18451851E+00  6.29012192E+00
  18   18   18     O    8   --   6.10667180E+01  8.32590454E+00 -2.30374952E+00  6.29497904E+00
  19   19   19     O    8   --   5.88632503E+01  8.29041348E+00 -2.16697534E+00  6.28584538E+00
  20   20   20     O    8   --   7.61879599E+01  8.29992784E+00 -2.10764194E+00  6.30184815E+00
  21   21   21     O    8   --   7.38384727E+01  8.27493046E+00 -2.05517854E+00  6.27027145E+00
  22   22   22     O    8   --   7.18184488E+01  8.25816149E+00 -2.03470240E+00  6.27076202E+00
  23   23   23     O    8   --   6.86200364E+01  8.22465956E+00 -2.15445337E+00  6.26521041E+00
  24   24   24     O    8   --   6.94707846E+01  8.30052122E+00 -2.16540493E+00  6.29153224E+00
  25   25   25     O    8   --   5.46552050E+01  8.28479832E+00 -2.29847151E+00  6.31871743E+00
  26   26   26     O    8   --   6.04864073E+01  8.23623688E+00 -2.17886697E+00  6.27615894E+00
  27   27   27     O    8   --   5.55029134E+01  8.29823468E+00 -2.21445107E+00  6.30520147E+00
  28   28   28     O    8   --   7.20567944E+01  8.23695699E+00 -2.02486072E+00  6.26569568E+00
  29   29   29     O    8   --   6.96162399E+01  8.28144362E+00 -2.09853818E+00  6.29086455E+00
  30   30   30     O    8   --   5.50410874E+01  8.29115065E+00 -2.17387637E+00  6.28155303E+00
  31   31   31     V    23  --   1.84458716E+02  2.13751407E+01  4.13835439E+00  1.23997316E+01
  32   32   32     V    23  --   1.68025080E+02  2.14678306E+01  4.16418054E+00  1.23899471E+01
  33   33   33     V    23  --   1.58129988E+02  2.36159220E+01  4.16213628E+00  1.24061085E+01
  34   34   34     V    23  --   1.77743457E+02  2.17971601E+01  4.12944499E+00  1.23862516E+01
  35   35   35     V    23  --   1.58211968E+02  2.18451165E+01  4.18113460E+00  1.24300782E+01
  36   36   36     V    23  --   1.79343046E+02  2.20825316E+01  4.15621026E+00  1.23781978E+01
  37   37   37     Cu   29  --   1.22591538E+02  2.71215328E+01  7.89214353E-01  1.84485500E+01
  38   38   38     Cu   29  --   1.46895336E+02  2.79410451E+01  1.04661861E+00  1.83682096E+01
  39   39   39     Cu   29  --   1.06900956E+02  3.06589177E+01  5.39732644E-01  1.85137224E+01
  40   40   40     Cu   29  --   1.02049114E+02  3.00544492E+01  1.01322350E+00  1.84579584E+01
  41   41   41     I    53  --   2.71433527E+02  5.13683440E+01 -1.55804409E-01  7.00641502E+00
  42   42   42     I    53  --   2.89714828E+02  5.13574171E+01 -1.21464975E-01  7.04204252E+00
------------------------------------------------------------------------------------------------
  Sum                            4.14648896E+03  5.71938834E+02  3.30725225E-10  3.23999998E+02
```

critic2 took 10.4 s, reading the grids included, with 16 threads (AMD EPYC).

| Element | Valence | Mean N | Hirshfeld charge (e) | Bader charge (e) |
| --- | --- | --- | --- | --- |
| Be | 2 | 1.826 | +0.174 | +1.744 |
| V | 13 | 12.398 | +0.602 | +2.259 |
| Cu | 19 | 18.447 | +0.553 | +1.137 |
| I | 7 | 7.024 | -0.024 | -0.343 |
| O | 6 | 6.284 | -0.284 | -1.162 |

The nominal charges are oxidation states that were assumed with the composition, and not calculated, so they need not be this structure's. Against them the mean Bader charges are Be +1.74 for +2 (87%), V +2.26 for +5 (45%), Cu +1.14 for +2 (57%), I -0.34 for -1 (34%) and O -1.16 for -2 (58%).

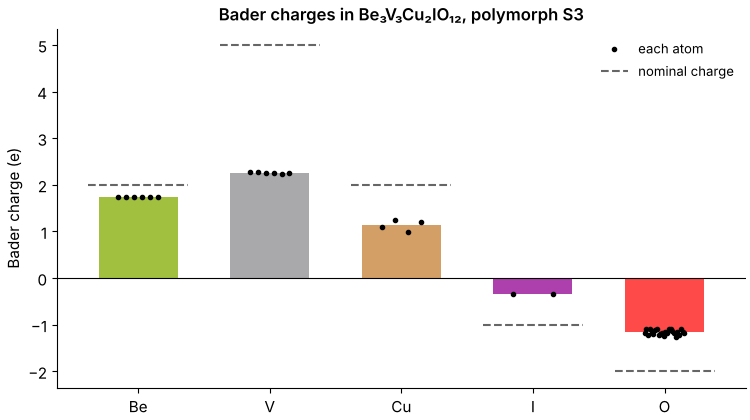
The Bader charge of each atom (dots) and each element's mean (bars), with the assumed nominal charges (dashed).

Neighbours are pairs with no third atom in the sphere that they span, and within 1.2 times either atom's nearest distance, with each distance scaled by the two covalent radii. A contact with under a fifth of the density of the densest one between the same elements is left out, as is one whose line dips twice. Along each pair's straight line the density of all electrons was interpolated, and its least value found. That lies close to the bond critical point of an unbent bond. It is low where closed shells touch, and higher where electrons are shared. Its place divides the distance into two radii.

| Pair | Distance (Å) | In the cell | Least density (e/Å³) | First radius (Å) | Second radius (Å) |
| --- | --- | --- | --- | --- | --- |
| V4–O8 | 1.650 | 1 | 1.564 | 0.84 | 0.81 |
| V4–O2 | 1.660 | 1 | 1.557 | 0.85 | 0.81 |
| V3–O22 | 1.661 | 1 | 1.547 | 0.85 | 0.81 |
| V6–O16 | 1.661 | 1 | 1.552 | 0.85 | 0.81 |
| V5–O7 | 1.662 | 1 | 1.514 | 0.85 | 0.81 |
| V6–O15 | 1.663 | 1 | 1.538 | 0.85 | 0.81 |
| V3–O4 | 1.665 | 1 | 1.533 | 0.85 | 0.82 |
| V2–O17 | 1.672 | 1 | 1.476 | 0.85 | 0.82 |
| V1–O23 | 1.676 | 1 | 1.480 | 0.85 | 0.82 |
| V1–O18 | 1.678 | 1 | 1.447 | 0.86 | 0.82 |
| V1–O14 | 1.690 | 1 | 1.422 | 0.86 | 0.83 |
| V2–O20 | 1.721 | 1 | 1.308 | 0.88 | 0.84 |
| V2–O13 | 1.722 | 1 | 1.307 | 0.88 | 0.84 |
| V5–O5 | 1.723 | 1 | 1.316 | 0.88 | 0.84 |
| V5–O11 | 1.728 | 1 | 1.292 | 0.88 | 0.85 |
| V2–O24 | 1.743 | 1 | 1.240 | 0.89 | 0.85 |
| V5–O1 | 1.749 | 1 | 1.218 | 0.89 | 0.86 |
| V3–O3 | 1.751 | 1 | 1.198 | 0.89 | 0.86 |
| V4–O6 | 1.757 | 1 | 1.199 | 0.90 | 0.86 |
| V6–O10 | 1.760 | 1 | 1.175 | 0.90 | 0.86 |
| V6–O9 | 1.765 | 1 | 1.161 | 0.90 | 0.86 |
| V4–O12 | 1.775 | 1 | 1.134 | 0.91 | 0.87 |
| V3–O21 | 1.776 | 1 | 1.129 | 0.91 | 0.87 |
| V1–O19 | 1.779 | 1 | 1.112 | 0.91 | 0.87 |
| Cu3–O21 | 1.861 | 1 | 0.752 | 0.91 | 0.95 |
| Cu3–O24 | 1.863 | 1 | 0.742 | 0.91 | 0.95 |
| Cu2–O10 | 1.900 | 1 | 0.682 | 0.93 | 0.97 |
| Cu1–O9 | 1.908 | 1 | 0.663 | 0.93 | 0.97 |
| Cu2–O20 | 1.923 | 1 | 0.630 | 0.94 | 0.98 |
| Cu1–O13 | 1.925 | 1 | 0.628 | 0.94 | 0.98 |
| Cu2–O6 | 1.938 | 1 | 0.624 | 0.93 | 1.01 |
| Cu4–O19 | 1.945 | 1 | 0.607 | 0.95 | 0.99 |
| Cu4–O3 | 1.948 | 1 | 0.602 | 0.94 | 1.01 |
| Cu2–O12 | 1.964 | 1 | 0.587 | 0.94 | 1.02 |
| Cu4–O5 | 2.002 | 1 | 0.530 | 0.96 | 1.04 |
| Cu4–O1 | 2.028 | 1 | 0.504 | 0.97 | 1.05 |
| Cu1–O11 | 2.096 | 1 | 0.423 | 1.01 | 1.09 |
| Be5–O18 | 1.556 | 1 | 0.638 | 0.54 | 1.01 |
| Be3–O14 | 1.562 | 1 | 0.638 | 0.55 | 1.02 |
| Be6–O23 | 1.568 | 1 | 0.618 | 0.55 | 1.02 |
| Be3–O12 | 1.590 | 1 | 0.582 | 0.56 | 1.03 |
| Be6–O2 | 1.592 | 1 | 0.575 | 0.56 | 1.03 |
| Be5–O4 | 1.593 | 1 | 0.572 | 0.56 | 1.04 |
| Be1–O16 | 1.597 | 1 | 0.565 | 0.56 | 1.04 |
| Be2–O22 | 1.598 | 1 | 0.564 | 0.56 | 1.04 |
| Be2–O8 | 1.603 | 1 | 0.542 | 0.56 | 1.04 |
| Be2–O15 | 1.610 | 1 | 0.543 | 0.56 | 1.05 |
| Be4–O17 | 1.614 | 1 | 0.528 | 0.56 | 1.05 |
| Be4–O19 | 1.622 | 1 | 0.538 | 0.57 | 1.05 |
| Be4–O9 | 1.626 | 1 | 0.528 | 0.57 | 1.06 |
| Be1–O21 | 1.629 | 1 | 0.520 | 0.57 | 1.06 |
| Be1–O6 | 1.631 | 1 | 0.504 | 0.57 | 1.06 |
| Be1–O7 | 1.639 | 1 | 0.487 | 0.57 | 1.07 |
| Be3–O11 | 1.654 | 1 | 0.484 | 0.56 | 1.09 |
| Be4–O3 | 1.655 | 1 | 0.479 | 0.56 | 1.09 |
| Be5–O10 | 1.655 | 1 | 0.477 | 0.56 | 1.09 |
| Be6–O24 | 1.665 | 1 | 0.454 | 0.57 | 1.10 |
| Be2–O5 | 1.687 | 1 | 0.422 | 0.57 | 1.11 |
| Be5–O20 | 1.700 | 1 | 0.409 | 0.58 | 1.12 |
| Be6–O1 | 1.701 | 1 | 0.410 | 0.58 | 1.12 |
| Be3–O13 | 1.710 | 1 | 0.402 | 0.58 | 1.13 |
| Cu1–I1 | 2.562 | 1 | 0.423 | 1.10 | 1.46 |
| Cu3–I2 | 2.619 | 1 | 0.382 | 1.13 | 1.49 |
| Cu4–I2 | 2.927 | 1 | 0.211 | 1.26 | 1.67 |
| V5–Cu4 | 2.641 | 1 | 0.254 | 1.32 | 1.32 |
| Be3–Cu1 | 2.516 | 1 | 0.198 | 1.08 | 1.43 |

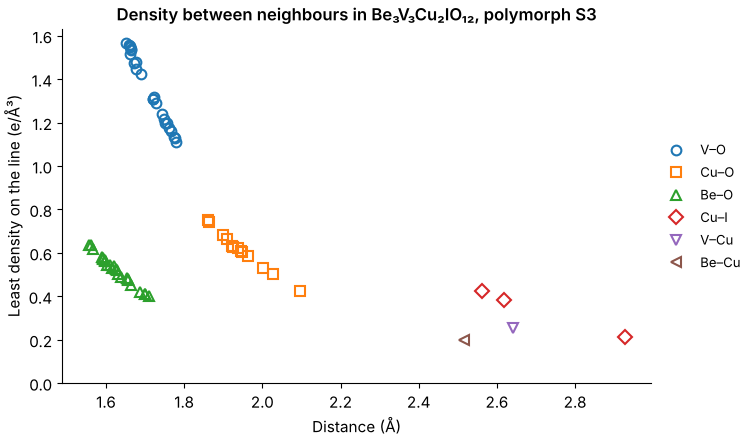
The least electron density on the straight line between each pair of neighbours, against their distance.

This is the density in e/Å³ along the densest contact of each pair of elements, against the share of the way from the first atom to the second.

| Share | V–O, 1.65 Å | Cu–O, 1.86 Å | Be–O, 1.56 Å | Cu–I, 2.56 Å | V–Cu, 2.64 Å | Be–Cu, 2.52 Å |
| --- | --- | --- | --- | --- | --- | --- |
| 0.15 | 23.5 | 38.5 | 8.11 | 19.6 | 10.7 | 1.3 |
| 0.20 | 12.8 | 20.9 | 2.96 | 6.65 | 5.41 | 0.399 |
| 0.25 | 9.66 | 9.54 | 1.26 | 2.34 | 2.25 | 0.238 |
| 0.30 | 6.47 | 4.24 | 0.742 | 1 | 0.946 | 0.211 |
| 0.35 | 4.04 | 2.01 | 0.638 | 0.566 | 0.472 | 0.204 |
| 0.40 | 2.58 | 1.12 | 0.704 | 0.437 | 0.316 | 0.199 |
| 0.45 | 1.84 | 0.805 | 0.864 | 0.429 | 0.267 | 0.199 |
| 0.50 | 1.57 | 0.758 | 1.11 | 0.479 | 0.254 | 0.21 |
| 0.55 | 1.64 | 0.884 | 1.48 | 0.578 | 0.264 | 0.242 |
| 0.60 | 1.98 | 1.18 | 1.98 | 0.738 | 0.314 | 0.327 |
| 0.65 | 2.56 | 1.66 | 2.69 | 1.01 | 0.47 | 0.554 |
| 0.70 | 3.44 | 2.41 | 3.66 | 1.64 | 0.922 | 1.16 |
| 0.75 | 4.62 | 3.51 | 4.88 | 3.69 | 2.26 | 2.87 |
| 0.80 | 6.04 | 4.98 | 6.33 | 10.8 | 6.53 | 8.05 |
| 0.85 | 8.21 | 6.85 | 8.96 | 28.7 | 19.8 | 22.8 |

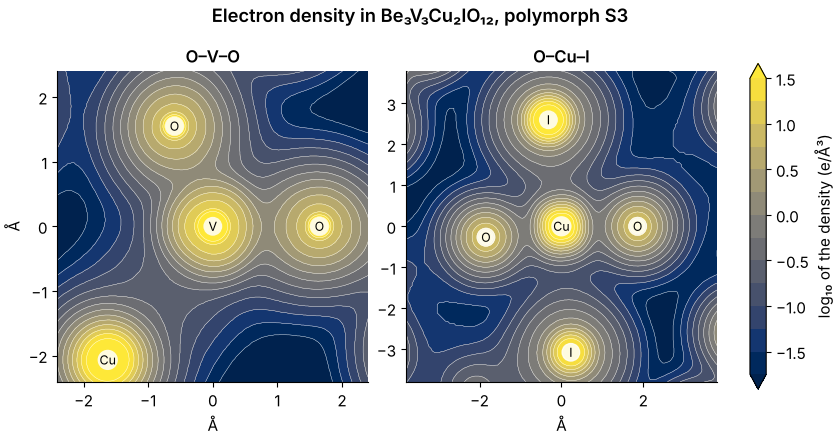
The density of all electrons in planes through O–V–O and O–Cu–I, with contours a quarter of a decade apart. Atoms within 0.35 Å of a plane are labelled.

The electron localisation function, ELF, is near 1 where electrons pair, 0.5 in a uniform gas, and near 0 between closed shells. It was found from the smooth valence orbitals, as the mean of the two spins', on a grid of 50×50×54 points, so it is only qualitative near a nucleus, and means nothing inside the cores. These are its values along the same lines.

| Share | V–O | Cu–O | Be–O | Cu–I | V–Cu | Be–Cu |
| --- | --- | --- | --- | --- | --- | --- |
| 0.25 | 0.72 | 0.46 | 0.30 | 0.26 | 0.55 | 0.08 |
| 0.30 | 0.70 | 0.31 | 0.53 | 0.16 | 0.24 | 0.10 |
| 0.35 | 0.59 | 0.19 | 0.71 | 0.14 | 0.09 | 0.10 |
| 0.40 | 0.43 | 0.12 | 0.81 | 0.25 | 0.07 | 0.10 |
| 0.45 | 0.30 | 0.10 | 0.85 | 0.48 | 0.09 | 0.09 |
| 0.50 | 0.29 | 0.22 | 0.87 | 0.69 | 0.10 | 0.09 |
| 0.55 | 0.43 | 0.47 | 0.88 | 0.81 | 0.11 | 0.08 |
| 0.60 | 0.63 | 0.71 | 0.88 | 0.85 | 0.10 | 0.09 |
| 0.65 | 0.77 | 0.83 | 0.86 | 0.84 | 0.12 | 0.14 |
| 0.70 | 0.80 | 0.84 | 0.83 | 0.81 | 0.21 | 0.25 |
| 0.75 | 0.75 | 0.80 | 0.77 | 0.76 | 0.36 | 0.39 |

| Pair | Mean ELF where the density is least |
| --- | --- |
| V–O | 0.32 |
| Cu–O | 0.15 |
| Be–O | 0.63 |
| Cu–I | 0.31 |
| V–Cu | 0.10 |
| Be–Cu | 0.10 |

Only the outer shell of Be counts in this ELF, which raises it beside that element even where a bond is ionic. A high value there doesn't show covalent bonding.

Its maxima above 0.6 that lie over 0.45 Å from every nucleus mark bonding pairs, lone pairs, or the closed outer shell of an anion or a cation. One this close to a heavy atom can lie inside its core. In a void with almost no density the function is unreliable. Those over 0.5 Å beyond the nearest atom's covalent radius aren't listed. This is the highest beside each site.

| Nearest site | ELF | Fractional position | Distance (Å) | Next nearest | Its distance (Å) |
| --- | --- | --- | --- | --- | --- |
| I2 | 0.92 | 0.460 0.460 0.667 | 0.95 | O22 | 2.89 |
| I1 | 0.92 | 0.900 0.020 0.870 | 1.01 | O23 | 2.95 |
| O12 | 0.88 | 0.020 0.440 0.296 | 0.69 | Be3 | 0.91 |
| O15 | 0.88 | 0.700 0.060 0.426 | 0.71 | Be2 | 0.91 |
| O6 | 0.88 | 0.220 0.040 0.444 | 0.64 | Be1 | 1.00 |
| O7 | 0.88 | 0.160 0.860 0.481 | 0.63 | Be1 | 1.01 |
| O21 | 0.88 | 0.280 0.940 0.574 | 0.71 | Be1 | 0.93 |
| O3 | 0.88 | 0.560 0.840 0.907 | 0.66 | Be4 | 1.01 |
| O8 | 0.88 | 0.800 0.140 0.537 | 0.71 | Be2 | 0.91 |
| O19 | 0.88 | 0.640 0.680 0.963 | 0.69 | Be4 | 0.93 |
| O17 | 0.88 | 0.460 0.720 0.019 | 0.69 | Be4 | 0.92 |
| O5 | 0.88 | 0.760 0.960 0.556 | 0.70 | Be2 | 0.99 |
| O2 | 0.88 | 0.080 0.380 0.704 | 0.69 | Be6 | 0.93 |
| O24 | 0.88 | 0.100 0.520 0.815 | 0.71 | Be6 | 0.96 |
| O1 | 0.88 | 0.960 0.540 0.685 | 0.65 | Be6 | 1.06 |
| O9 | 0.88 | 0.600 0.820 0.074 | 0.66 | Be4 | 0.98 |
| O10 | 0.88 | 0.420 0.160 0.093 | 0.70 | Be5 | 0.96 |
| O22 | 0.88 | 0.640 0.100 0.593 | 0.68 | Be2 | 0.92 |
| O18 | 0.88 | 0.520 0.280 0.000 | 0.70 | Be5 | 0.87 |
| O16 | 0.88 | 0.340 0.880 0.407 | 0.65 | Be1 | 0.97 |
| O4 | 0.88 | 0.380 0.200 0.926 | 0.68 | Be5 | 0.93 |
| O20 | 0.88 | 0.340 0.320 0.056 | 0.66 | Be5 | 1.04 |
| O14 | 0.88 | 0.880 0.460 0.204 | 0.73 | Be3 | 0.83 |
| O23 | 0.87 | 0.960 0.400 0.815 | 0.68 | Be6 | 0.91 |
| O11 | 0.87 | 0.900 0.600 0.315 | 0.66 | Be3 | 1.00 |
| O13 | 0.87 | 0.020 0.580 0.185 | 0.67 | Be3 | 1.05 |
| V6 | 0.83 | 0.580 0.000 0.222 | 0.52 | O15 | 1.54 |
| V4 | 0.83 | 0.060 0.220 0.537 | 0.46 | O2 | 1.55 |
| V3 | 0.83 | 0.420 0.080 0.722 | 0.52 | O22 | 1.52 |
| V2 | 0.83 | 0.240 0.580 0.074 | 0.48 | O17 | 1.56 |
| V5 | 0.83 | 0.920 0.780 0.463 | 0.52 | O7 | 1.53 |
| V1 | 0.83 | 0.700 0.440 0.019 | 0.53 | O18 | 1.54 |

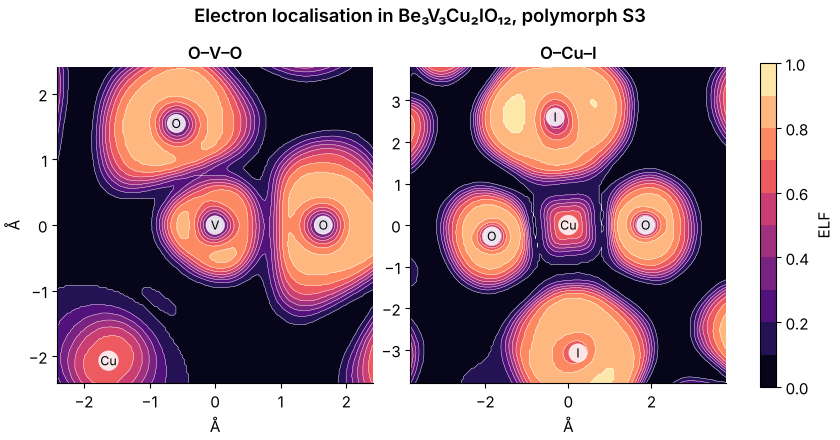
The electron localisation function of the valence electrons in planes through O–V–O and O–Cu–I. Atoms within 0.35 Å of a plane are labelled, and values inside their cores mean nothing. Any specks or ragged edges where the density is low are numerical noise.

VASP averages an electron's electrostatic energy in the smooth density over a small sphere round each nucleus. Between atoms of one element, a lower energy tends to bind the core electrons more tightly. It isn't a core level, which also feels exchange and correlation, and the true shape of the atom's own shells inside its sphere. So calculated core levels can split by more or less. These are VASP's values in eV, with the atoms in order of atomic number.

```
 average (electrostatic) potential at core
       1 -36.7168       2 -36.5575       3 -36.7570       4 -36.8137       5 -36.5217
       6 -36.6307       7-122.4387       8-121.8538       9-122.1499      10-121.6644
      11-122.4723      12-122.3465      13-122.3321      14-122.0182      15-122.2212
      16-122.1122      17-122.2375      18-122.3480      19-122.5547      20-121.4430
      21-121.8782      22-121.8695      23-122.3076      24-121.3748      25-121.9221
      26-122.6307      27-122.1270      28-121.7720      29-121.4426      30-122.6221
      31-105.4618      32-106.3805      33-105.7283      34-105.9496      35-106.2339
      36-105.8306      37-100.8976      38-101.2055      39-100.4369      40-100.9382
      41 -97.7455      42 -97.1626
```

| Site | Energy at the core (eV) | Below the element's mean (eV) | Madelung potential of the Bader charges (V) | Of the nominal charges (V) |
| --- | --- | --- | --- | --- |
| Be1 | -36.717 | +0.05 | -22.94 | -31.89 |
| Be2 | -36.557 | -0.11 | -23.09 | -33.88 |
| Be3 | -36.757 | +0.09 | -22.57 | -29.74 |
| Be4 | -36.814 | +0.15 | -22.38 | -29.45 |
| Be5 | -36.522 | -0.14 | -23.16 | -32.56 |
| Be6 | -36.631 | -0.04 | -23.01 | -32.10 |
| V1 | -105.462 | -0.47 | -26.24 | -52.37 |
| V2 | -106.380 | +0.45 | -24.73 | -50.15 |
| V3 | -105.728 | -0.20 | -25.53 | -52.62 |
| V4 | -105.950 | +0.02 | -25.16 | -52.10 |
| V5 | -106.234 | +0.30 | -24.29 | -49.83 |
| V6 | -105.831 | -0.10 | -25.44 | -52.29 |
| Cu1 | -100.898 | +0.03 | -11.50 | -20.36 |
| Cu2 | -101.206 | +0.34 | -13.72 | -22.15 |
| Cu3 | -100.437 | -0.43 | -9.97 | -19.00 |
| Cu4 | -100.938 | +0.07 | -12.48 | -20.54 |
| I1 | -97.746 | +0.29 | +2.09 | +6.35 |
| I2 | -97.163 | -0.29 | +1.56 | +4.73 |
| O1 | -122.439 | +0.35 | +17.66 | +30.67 |
| O2 | -121.854 | -0.24 | +15.23 | +26.91 |
| O3 | -122.150 | +0.06 | +18.06 | +30.36 |
| O4 | -121.664 | -0.42 | +15.20 | +26.44 |
| O5 | -122.472 | +0.38 | +17.42 | +30.26 |
| O6 | -122.347 | +0.26 | +17.82 | +29.89 |
| O7 | -122.332 | +0.24 | +16.48 | +29.56 |
| O8 | -122.018 | -0.07 | +15.63 | +26.92 |
| O9 | -122.221 | +0.13 | +17.85 | +30.35 |
| O10 | -122.112 | +0.02 | +17.44 | +28.68 |
| O11 | -122.237 | +0.15 | +16.95 | +30.04 |
| O12 | -122.348 | +0.26 | +18.46 | +30.68 |
| O13 | -122.555 | +0.47 | +17.51 | +31.56 |
| O14 | -121.443 | -0.65 | +16.58 | +28.71 |
| O15 | -121.878 | -0.21 | +15.80 | +27.83 |
| O16 | -121.870 | -0.22 | +15.78 | +27.77 |
| O17 | -122.308 | +0.22 | +17.08 | +31.06 |
| O18 | -121.375 | -0.71 | +16.53 | +28.42 |
| O19 | -121.922 | -0.17 | +18.74 | +30.84 |
| O20 | -122.631 | +0.54 | +17.21 | +29.40 |
| O21 | -122.127 | +0.04 | +17.88 | +30.21 |
| O22 | -121.772 | -0.32 | +15.32 | +26.20 |
| O23 | -121.443 | -0.65 | +15.98 | +27.48 |
| O24 | -122.622 | +0.53 | +17.81 | +31.05 |

The Madelung potentials are Ewald sums over point charges at the other nuclei. A higher one binds electrons more tightly, but it leaves out the atom's own charge and the shapes of its neighbours, so it need not follow small shifts. Their energy, E = ½ Σ qV, is -13.22 eV per atom with the Bader charges and -41.71 with the nominal ones.

## Thermal expansion and heat capacity of polymorph S3

The phonons here are calculated in the learned interatomic potential that was used for the structure search.

A harmonic crystal doesn't expand. A real one does because its frequencies change with strain, so that straining it can lower the phonons' free energy at the cost of some elastic energy. Two routes are taken. The first expands to first order about the static structure, which gives every direction. The second finds the least of the free energy over several volumes, which also gives the bulk modulus against temperature, but it keeps the static shape of the cell at each volume. Neither includes the change of frequency that the phonons' own amplitudes bring.

### Polymorph S3

The structure (P1, 42 atoms) was taken from DFT and relaxed again in the learned potential, since phonons need a structure at rest in the forces that are used. Its volume went from 14.630 to 14.814 Å³ per atom, a change of 1.3%, and the furthest that an atom moved within the cell was 0.064 Å. The conventional cell is then a = 8.150, b = 8.404 and c = 9.104 Å, with α = 88.4°, β = 87.9° and γ = 87.2°.

The force constants come from moving each of the 42 atoms of the primitive cell by ±0.02 Å along three axes, in a supercell of 2772 atoms whose shortest repeat is 36.7 Å. On a mesh of 8×8×6 wave vectors, which avoids Γ, the frequencies reach 32.03 THz and average 13.03 THz. The lowest is 0.27 THz, so none is imaginary.

The mesh's modes are spread as follows, per atom of the crystal. Each mode is divided among the elements by their shares of its kinetic energy.

| Frequency (THz) | All | Be | O | V | Cu | I |
| --- | --- | --- | --- | --- | --- | --- |
| 0.00 to 1.07 | 0.0368 | 0.0005 | 0.0047 | 0.0029 | 0.0088 | 0.0199 |
| 1.07 to 2.14 | 0.1639 | 0.0025 | 0.0364 | 0.0166 | 0.0299 | 0.0785 |
| 2.14 to 3.20 | 0.1815 | 0.0044 | 0.0734 | 0.0279 | 0.0518 | 0.0241 |
| 3.20 to 4.27 | 0.1761 | 0.0060 | 0.0901 | 0.0338 | 0.0423 | 0.0039 |
| 4.27 to 5.34 | 0.1643 | 0.0050 | 0.0797 | 0.0307 | 0.0377 | 0.0112 |
| 5.34 to 6.41 | 0.1710 | 0.0053 | 0.0992 | 0.0311 | 0.0319 | 0.0036 |
| 6.41 to 7.48 | 0.1519 | 0.0046 | 0.0966 | 0.0245 | 0.0249 | 0.0013 |
| 7.48 to 8.54 | 0.1469 | 0.0048 | 0.1035 | 0.0227 | 0.0158 | 0.0001 |
| 8.54 to 9.61 | 0.1565 | 0.0065 | 0.1139 | 0.0265 | 0.0096 | 0.0001 |
| 9.61 to 10.68 | 0.1586 | 0.0077 | 0.1179 | 0.0272 | 0.0058 | 0.0000 |
| 10.68 to 11.75 | 0.1420 | 0.0082 | 0.1044 | 0.0250 | 0.0043 | 0.0000 |
| 11.75 to 12.81 | 0.1122 | 0.0071 | 0.0840 | 0.0182 | 0.0029 | 0.0000 |
| 12.81 to 13.88 | 0.0629 | 0.0036 | 0.0500 | 0.0046 | 0.0047 | 0.0000 |
| 13.88 to 14.95 | 0.0787 | 0.0103 | 0.0583 | 0.0044 | 0.0057 | 0.0000 |
| 14.95 to 16.02 | 0.0727 | 0.0184 | 0.0464 | 0.0043 | 0.0035 | 0.0000 |
| 16.02 to 17.09 | 0.0456 | 0.0254 | 0.0175 | 0.0015 | 0.0012 | 0.0000 |
| 17.09 to 18.15 | 0.0728 | 0.0377 | 0.0282 | 0.0038 | 0.0032 | 0.0000 |
| 18.15 to 19.22 | 0.0482 | 0.0304 | 0.0155 | 0.0019 | 0.0004 | 0.0000 |
| 19.22 to 20.29 | 0.0501 | 0.0299 | 0.0181 | 0.0020 | 0.0001 | 0.0000 |
| 20.29 to 21.36 | 0.1229 | 0.0775 | 0.0396 | 0.0056 | 0.0002 | 0.0000 |
| 21.36 to 22.43 | 0.0716 | 0.0424 | 0.0229 | 0.0061 | 0.0001 | 0.0000 |
| 22.43 to 23.49 | 0.0962 | 0.0374 | 0.0425 | 0.0162 | 0.0001 | 0.0000 |
| 23.49 to 24.56 | 0.0720 | 0.0135 | 0.0433 | 0.0151 | 0.0002 | 0.0000 |
| 24.56 to 25.63 | 0.0585 | 0.0071 | 0.0382 | 0.0130 | 0.0001 | 0.0000 |
| 25.63 to 26.70 | 0.0776 | 0.0070 | 0.0551 | 0.0154 | 0.0001 | 0.0000 |
| 26.70 to 27.76 | 0.0474 | 0.0044 | 0.0361 | 0.0068 | 0.0001 | 0.0000 |
| 27.76 to 28.83 | 0.0713 | 0.0032 | 0.0539 | 0.0141 | 0.0000 | 0.0000 |
| 28.83 to 29.90 | 0.0702 | 0.0060 | 0.0545 | 0.0096 | 0.0001 | 0.0000 |
| 29.90 to 30.97 | 0.0717 | 0.0053 | 0.0544 | 0.0119 | 0.0001 | 0.0000 |
| 30.97 to 32.04 | 0.0476 | 0.0064 | 0.0360 | 0.0052 | 0.0000 | 0.0000 |

#### Heat capacity and entropy

With x = hν/kT, a mode adds k·x²eˣ/(eˣ − 1)² to the heat capacity, k[x/(eˣ − 1) − ln(1 − e⁻ˣ)] to the entropy, and hν/2 + kT ln(1 − e⁻ˣ) to the free energy. These are averaged over the mesh, and given per atom. The mean square frequency is 249.27 THz², which corresponds to a Debye temperature of (h/k)·√(5⟨ν²⟩/3) = 978 K.

| T (K) | Free energy (meV) | Energy (meV) | Entropy (k) | Cv (k) | Cv (J/(g K)) |
| --- | --- | --- | --- | --- | --- |
| 0 | 80.85 | 80.85 | 0.0000 | 0.0000 | 0.0000 |
| 30 | 80.77 | 81.03 | 0.1011 | 0.2034 | 0.0567 |
| 40 | 80.66 | 81.26 | 0.1743 | 0.3106 | 0.0867 |
| 50 | 80.47 | 81.57 | 0.2551 | 0.4178 | 0.1166 |
| 75 | 79.69 | 82.75 | 0.4740 | 0.6764 | 0.1887 |
| 100 | 78.42 | 84.47 | 0.7016 | 0.9129 | 0.2547 |
| 125 | 76.67 | 86.67 | 0.9284 | 1.1227 | 0.3132 |
| 150 | 74.43 | 89.29 | 1.1498 | 1.3081 | 0.3649 |
| 200 | 68.55 | 95.62 | 1.5706 | 1.6210 | 0.4522 |
| 250 | 60.94 | 103.17 | 1.9604 | 1.8732 | 0.5226 |
| 300 | 51.70 | 111.69 | 2.3205 | 2.0754 | 0.5790 |
| 350 | 40.98 | 120.99 | 2.6530 | 2.2362 | 0.6239 |
| 400 | 28.88 | 130.91 | 2.9602 | 2.3635 | 0.6594 |
| 450 | 15.50 | 141.32 | 3.2446 | 2.4645 | 0.6876 |
| 500 | 0.95 | 152.12 | 3.5086 | 2.5451 | 0.7101 |
| 600 | −31.38 | 174.60 | 3.9838 | 2.6627 | 0.7429 |
| 700 | −67.54 | 197.90 | 4.4006 | 2.7416 | 0.7649 |
| 800 | −107.09 | 221.78 | 4.7704 | 2.7966 | 0.7802 |
| 900 | −149.65 | 246.06 | 5.1022 | 2.8361 | 0.7912 |
| 1000 | −194.93 | 270.63 | 5.4026 | 2.8653 | 0.7994 |

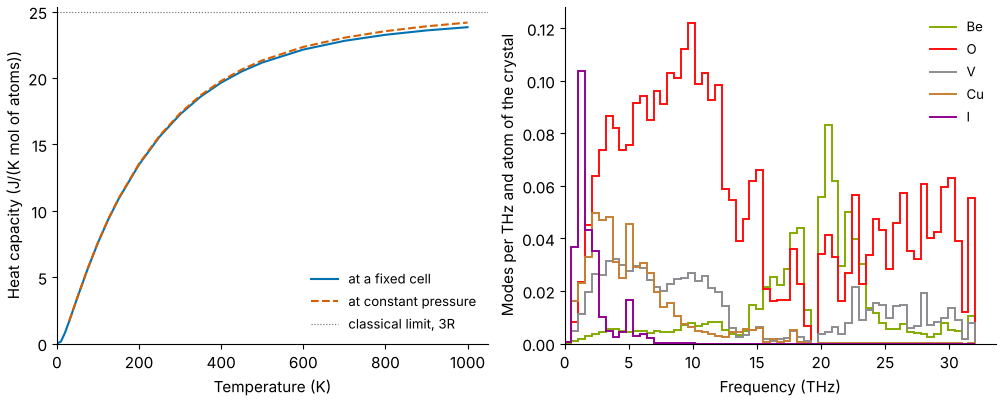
The lattice's heat capacity in S3 (left), and the density of the phonons from which it comes, divided among the elements by their shares of each mode's kinetic energy (right).

#### Stiffness

The cell was strained by ±0.6% in each of the six Voigt directions, with shears as engineering strains, and its atoms were relaxed each time. x, y and z are the Cartesian axes in which the conventional cell's unit vectors are a = (1.000, 0.000, 0.000), b = (0.049, 0.999, 0.000), c = (0.037, 0.026, 0.999). Stresses are in GPa, and positive in tension.

| Strain | xx | yy | zz | yz | xz | xy | Energy (meV/atom) | Largest shift (Å) |
| --- | --- | --- | --- | --- | --- | --- | --- | --- |
| +xx | 0.432 | 0.171 | 0.218 | −0.005 | −0.065 | 0.034 | 0.121 | 0.027 |
| −xx | −0.445 | −0.176 | −0.220 | 0.005 | 0.070 | −0.031 | 0.123 | 0.024 |
| +yy | 0.174 | 0.312 | 0.214 | −0.029 | −0.050 | 0.002 | 0.089 | 0.024 |
| −yy | −0.173 | −0.313 | −0.214 | 0.028 | 0.052 | −0.004 | 0.089 | 0.025 |
| +zz | 0.219 | 0.213 | 0.625 | −0.027 | −0.057 | 0.040 | 0.173 | 0.027 |
| −zz | −0.218 | −0.215 | −0.613 | 0.031 | 0.051 | −0.043 | 0.173 | 0.028 |
| +yz | −0.006 | −0.028 | −0.027 | 0.145 | −0.006 | −0.002 | 0.043 | 0.017 |
| −yz | 0.005 | 0.030 | 0.030 | −0.147 | 0.006 | 0.002 | 0.041 | 0.016 |
| +xz | −0.068 | −0.051 | −0.053 | −0.006 | 0.201 | −0.027 | 0.058 | 0.014 |
| −xz | 0.067 | 0.051 | 0.056 | 0.006 | −0.201 | 0.029 | 0.058 | 0.014 |
| +xy | 0.031 | 0.004 | 0.043 | −0.003 | −0.027 | 0.155 | 0.045 | 0.018 |
| −xy | −0.034 | −0.002 | −0.039 | 0.001 | 0.029 | −0.151 | 0.044 | 0.021 |

Each column of the stiffness is the difference between two such stresses over 0.012. So C₁₁ = (0.432 − (−0.445))/0.012 = 73.1 GPa. Making the matrix symmetric and giving it the relaxed structure's symmetry changes no entry by more than 0.1 GPa.

| C (GPa) | xx | yy | zz | yz | xz | xy |
| --- | --- | --- | --- | --- | --- | --- |
| xx | 73.1 | 28.9 | 36.5 | −0.9 | −11.3 | 5.4 |
| yy | 28.9 | 52.1 | 35.6 | −4.8 | −8.5 | 0.5 |
| zz | 36.5 | 35.6 | 103.2 | −4.8 | −9.0 | 6.8 |
| yz | −0.9 | −4.8 | −4.8 | 24.3 | −1.0 | −0.3 |
| xz | −11.3 | −8.5 | −9.0 | −1.0 | 33.5 | −4.7 |
| xy | 5.4 | 0.5 | 6.8 | −0.3 | −4.7 | 25.4 |

Its least eigenvalue is 20.7 GPa, so it resists every strain. Its inverse is the compliance S, and one over the sum of S's upper left nine entries is the static bulk modulus under even pressure, 39.9 GPa.

#### Grüneisen parameters

The force constants were calculated again in each of the twelve strained cells. A mode with eigenvector e and angular frequency ω then has γᵢ = −⟨e|∂D/∂εᵢ|e⟩/(2ω²) = −∂ln ω/∂εᵢ, where D is the dynamical matrix, and its volume parameter is the mean of γ along x, y and z. The optical modes at Γ are these. Modes within 0.005 THz share their mean. No separate long-range electric term is added to the phonons, so the splitting of longitudinal from transverse optical modes is missing at Γ and rough near it.

| Mode | THz | Mostly | γ xx | γ yy | γ zz | γ volume |
| --- | --- | --- | --- | --- | --- | --- |
| 4 | 0.91 | I 68% | 17.76 | −0.54 | −0.99 | 5.41 |
| 5 | 1.33 | I 77% | 1.18 | −0.17 | 0.02 | 0.34 |
| 6 | 1.48 | I 85% | 0.48 | 0.89 | 0.69 | 0.68 |
| 7 | 1.82 | I 49% | 0.67 | −0.57 | −0.68 | −0.19 |
| 8 | 1.87 | I 55% | 0.90 | 0.25 | −1.17 | 0.00 |
| 9 | 2.17 | I 41% | 3.24 | −0.56 | −1.20 | 0.49 |
| 10 | 2.21 | O 45% | −1.85 | −0.30 | −2.07 | −1.41 |
| 11 | 2.42 | Cu 48% | 1.12 | −0.60 | −1.25 | −0.24 |
| 12 | 2.56 | Cu 52% | −1.09 | −0.74 | −1.72 | −1.18 |
| 13 | 2.75 | O 55% | −1.48 | −1.51 | −0.91 | −1.30 |
| 14 | 2.85 | O 64% | −1.34 | −1.23 | −1.21 | −1.26 |
| 15 | 2.96 | Cu 42% | 0.35 | −1.13 | −0.63 | −0.47 |
| 16 | 3.13 | O 48% | −1.53 | −0.20 | −0.84 | −0.86 |
| 17 | 3.38 | O 51% | −0.16 | −0.17 | −0.20 | −0.18 |
| 18 | 3.41 | Cu 45% | 2.66 | −2.11 | −1.17 | −0.21 |
| 19 | 3.55 | O 51% | −0.14 | −0.34 | −0.33 | −0.27 |
| 20 | 3.73 | O 43% | −0.97 | −0.48 | −0.45 | −0.63 |
| 21 | 3.85 | O 64% | −0.94 | −0.55 | −0.65 | −0.71 |
| 22 | 4.08 | O 61% | −0.21 | 0.14 | −0.15 | −0.07 |
| 23 | 4.14 | O 66% | 0.10 | −0.15 | −0.27 | −0.10 |
| 24 | 4.34 | O 58% | −0.58 | −0.55 | −0.55 | −0.56 |
| 25 | 4.54 | O 44% | −0.03 | 0.34 | −0.33 | −0.01 |
| 26 | 4.65 | O 71% | −0.57 | 0.17 | −0.84 | −0.41 |
| 27 | 4.90 | Cu 57% | −1.52 | −0.05 | −0.21 | −0.59 |
| 28 | 5.01 | O 52% | 0.04 | 0.00 | −0.60 | −0.19 |
| 29 | 5.05 | O 52% | 0.15 | 0.08 | 0.36 | 0.20 |
| 30 | 5.29 | O 59% | −0.11 | 0.18 | −0.14 | −0.02 |
| 31 | 5.48 | O 62% | 0.13 | 0.15 | 0.04 | 0.11 |
| 32 | 5.63 | O 56% | −0.29 | −0.06 | 0.27 | −0.03 |
| 33 | 5.65 | O 38% | −0.06 | 0.05 | −0.08 | −0.03 |
| 34 | 5.81 | O 58% | 0.10 | 0.27 | 0.19 | 0.19 |
| 35 | 5.88 | O 48% | −0.28 | 0.05 | 0.52 | 0.10 |
| 36 | 6.02 | O 67% | −0.05 | −0.01 | −0.43 | −0.16 |
| 37 | 6.22 | O 54% | 0.08 | 0.10 | −0.17 | 0.00 |
| 38 | 6.35 | O 61% | 0.27 | 0.35 | 0.25 | 0.29 |
| 39 | 6.42 | O 61% | 0.39 | 0.10 | −0.05 | 0.15 |
| 40 | 6.69 | O 72% | 0.43 | 0.26 | 0.79 | 0.49 |
| 41 | 6.83 | O 60% | −0.44 | −0.09 | 0.43 | −0.03 |
| 42 | 7.07 | O 55% | 0.23 | 0.05 | 0.62 | 0.30 |
| 43 | 7.20 | O 72% | 0.26 | 0.24 | 0.55 | 0.35 |
| 44 | 7.29 | O 70% | 0.04 | 0.05 | 0.15 | 0.08 |
| 45 | 7.60 | O 64% | 0.03 | 0.25 | 0.13 | 0.14 |
| 46 | 7.75 | O 85% | −0.20 | 0.34 | 0.20 | 0.11 |
| 47 | 7.97 | O 67% | −0.03 | −0.13 | 0.04 | −0.04 |
| 48 | 8.25 | O 69% | −0.15 | −0.34 | −0.01 | −0.16 |
| 49 | 8.26 | O 67% | 0.40 | −0.01 | 0.31 | 0.23 |
| 50 | 8.36 | O 68% | 0.23 | 0.55 | −0.05 | 0.24 |
| 51 | 8.53 | O 68% | 0.32 | 0.25 | 0.32 | 0.29 |
| 52 | 8.60 | O 73% | −0.04 | 0.01 | 0.24 | 0.07 |
| 53 | 8.89 | O 72% | 0.12 | 0.10 | 0.10 | 0.11 |
| 54 | 9.12 | O 76% | 0.06 | −0.09 | −0.13 | −0.05 |
| 55 | 9.22 | O 83% | −0.45 | 0.16 | −0.06 | −0.12 |
| 56 | 9.46 | O 67% | 0.45 | 0.08 | 0.13 | 0.22 |
| 57 | 9.68 | O 74% | 0.13 | −0.01 | 0.15 | 0.09 |
| 58 | 9.78 | O 81% | 0.17 | 0.17 | 0.18 | 0.17 |
| 59 | 9.93 | O 78% | −0.11 | −0.01 | 0.04 | −0.03 |
| 60 | 10.13 | O 73% | 0.09 | 0.32 | 0.34 | 0.25 |
| 61 | 10.17 | O 72% | 0.27 | 0.21 | 0.40 | 0.29 |
| 62 | 10.46 | O 76% | −0.16 | −0.07 | −0.11 | −0.12 |
| 63 | 10.65 | O 73% | 0.08 | 0.12 | 0.54 | 0.25 |
| 64 | 10.78 | O 70% | 0.23 | 0.30 | 0.25 | 0.26 |
| 65 | 11.03 | O 70% | 0.21 | −0.02 | −0.04 | 0.05 |
| 66 | 11.08 | O 73% | 0.27 | 0.28 | 0.15 | 0.23 |
| 67 | 11.12 | O 82% | 0.12 | 0.03 | 0.23 | 0.13 |
| 68 | 11.22 | O 67% | 1.16 | 0.50 | 0.40 | 0.69 |
| 69 | 11.49 | O 74% | 0.01 | 0.08 | 0.38 | 0.16 |
| 70 | 11.75 | O 76% | 0.66 | 0.47 | 0.36 | 0.50 |
| 71 | 11.91 | O 71% | 0.45 | 0.34 | 0.34 | 0.38 |
| 72 | 12.17 | O 72% | 0.35 | 0.41 | 0.59 | 0.45 |
| 73 | 12.42 | O 71% | 0.28 | 0.37 | 0.35 | 0.33 |
| 74 | 12.50 | O 83% | 0.30 | 0.37 | 0.31 | 0.33 |
| 75 | 13.14 | O 79% | 0.88 | 0.77 | 0.43 | 0.69 |
| 76 | 13.26 | O 82% | 0.76 | 0.94 | 0.38 | 0.70 |
| 77 | 13.91 | O 75% | 1.14 | 0.76 | 0.98 | 0.96 |
| 78 | 14.25 | O 82% | 0.78 | 0.53 | 1.00 | 0.77 |
| 79 | 14.54 | O 64% | 0.53 | 0.62 | 0.97 | 0.71 |
| 80 | 14.80 | O 72% | 0.91 | 0.69 | 0.85 | 0.82 |
| 81 | 15.09 | O 76% | 0.42 | 0.63 | 0.66 | 0.57 |
| 82 | 15.42 | O 70% | 0.66 | 0.84 | 0.69 | 0.73 |
| 83 | 15.82 | Be 50% | 0.36 | 0.62 | 0.93 | 0.63 |
| 84 | 16.08 | Be 56% | 0.85 | 0.76 | 1.22 | 0.94 |
| 85 | 16.74 | Be 52% | 1.04 | 0.80 | 1.19 | 1.01 |
| 86 | 17.24 | Be 65% | 0.51 | 0.46 | 0.95 | 0.64 |
| 87 | 17.78 | Be 46% | 0.87 | 0.69 | 1.08 | 0.88 |
| 88 | 18.10 | Be 49% | 0.74 | 0.54 | 1.12 | 0.80 |
| 89 | 18.47 | Be 68% | 0.41 | 0.28 | 0.55 | 0.41 |
| 90 | 18.60 | Be 55% | 0.86 | 0.63 | 1.24 | 0.91 |
| 91 | 19.79 | Be 54% | 0.91 | 0.73 | 1.23 | 0.95 |
| 92 | 20.05 | Be 67% | 0.88 | 0.66 | 1.37 | 0.97 |
| 93 | 20.43 | Be 64% | 0.83 | 0.73 | 1.30 | 0.95 |
| 94 | 20.51 | Be 57% | 0.84 | 0.70 | 1.24 | 0.93 |
| 95 | 20.60 | Be 63% | 0.99 | 0.97 | 1.59 | 1.18 |
| 96 | 20.84 | Be 71% | 0.83 | 0.95 | 1.36 | 1.05 |
| 97 | 21.08 | Be 57% | 0.54 | 0.55 | 0.94 | 0.68 |
| 98 | 21.25 | Be 68% | 0.77 | 0.84 | 1.28 | 0.96 |
| 99 | 21.88 | Be 60% | 0.48 | 0.40 | 1.11 | 0.66 |
| 100 | 22.13 | Be 69% | 0.45 | 0.44 | 0.79 | 0.56 |
| 101 | 22.34 | O 50% | 0.78 | 0.60 | 1.05 | 0.81 |
| 102 | 22.57 | O 54% | 0.42 | 0.39 | 0.88 | 0.57 |
| 103 | 22.84 | O 44% | 0.60 | 0.47 | 1.03 | 0.70 |
| 104 | 22.89 | O 46% | 0.76 | 0.62 | 1.03 | 0.80 |
| 105 | 23.34 | Be 45% | 0.41 | 0.49 | 0.77 | 0.56 |
| 106 | 23.64 | O 64% | 0.32 | 0.38 | 0.66 | 0.45 |
| 107 | 24.35 | O 55% | 0.28 | 0.35 | 0.54 | 0.39 |
| 108 | 24.49 | O 64% | 0.37 | 0.36 | 0.74 | 0.49 |
| 109 | 24.85 | O 68% | 0.34 | 0.28 | 0.75 | 0.46 |
| 110 | 25.51 | O 66% | 0.24 | 0.29 | 0.44 | 0.32 |
| 111 | 25.86 | O 71% | 0.60 | 0.39 | 0.74 | 0.58 |
| 112 | 26.14 | O 74% | 0.38 | 0.44 | 0.61 | 0.48 |
| 113 | 26.26 | O 69% | 0.21 | 0.33 | 0.45 | 0.33 |
| 114 | 26.55 | O 70% | 0.28 | 0.34 | 0.53 | 0.38 |
| 115 | 27.29 | O 79% | 0.53 | 0.36 | 0.62 | 0.50 |
| 116 | 27.77 | O 69% | 0.21 | 0.14 | 0.39 | 0.25 |
| 117 | 28.05 | O 80% | 0.32 | 0.19 | 0.37 | 0.29 |
| 118 | 28.51 | O 84% | 0.32 | 0.13 | 0.39 | 0.28 |
| 119 | 29.07 | O 76% | 0.48 | 0.26 | 0.28 | 0.34 |
| 120 | 29.40 | O 78% | 0.26 | 0.15 | 0.45 | 0.29 |
| 121 | 29.64 | O 76% | 0.23 | 0.19 | 0.42 | 0.28 |
| 122 | 30.01 | O 77% | 0.26 | 0.17 | 0.31 | 0.25 |
| 123 | 30.31 | O 76% | 0.18 | 0.10 | 0.30 | 0.19 |
| 124 | 30.46 | O 76% | 0.13 | 0.03 | 0.31 | 0.16 |
| 125 | 31.27 | O 78% | 0.33 | 0.25 | 0.26 | 0.28 |
| 126 | 31.97 | O 74% | 0.29 | 0.27 | 0.28 | 0.28 |

Over the whole mesh, with the branches numbered by frequency at each wave vector:

| Branch | Range (THz) | Mean γ | Its standard deviation | Heat capacity at 300 K (k) | Mostly |
| --- | --- | --- | --- | --- | --- |
| 1 | 0.27 to 0.97 | 4.26 | 1.64 | 0.999 | I 58% |
| 2 | 0.36 to 1.22 | −0.73 | 0.80 | 0.998 | I 58% |
| 3 | 0.59 to 1.32 | −0.03 | 1.17 | 0.997 | I 64% |
| 4 | 0.92 to 1.49 | 0.13 | 1.09 | 0.996 | I 61% |
| 5 | 1.32 to 1.61 | 0.23 | 0.71 | 0.995 | I 63% |
| 6 | 1.49 to 1.81 | −0.72 | 1.08 | 0.994 | I 41% |
| 7 | 1.70 to 2.00 | −0.63 | 0.63 | 0.993 | I 35% |
| 8 | 1.81 to 2.17 | −1.04 | 0.58 | 0.992 | O 35% |
| 9 | 1.98 to 2.36 | −0.60 | 0.60 | 0.990 | O 35% |
| 10 | 2.17 to 2.44 | −0.19 | 0.67 | 0.989 | O 33% |
| 11 | 2.29 to 2.56 | −0.06 | 0.80 | 0.988 | O 33% |
| 12 | 2.41 to 2.65 | −0.57 | 0.47 | 0.986 | O 40% |
| 13 | 2.50 to 2.83 | −0.64 | 0.37 | 0.985 | O 42% |
| 14 | 2.68 to 2.95 | −0.69 | 0.39 | 0.983 | O 44% |
| 15 | 2.82 to 3.12 | −0.73 | 0.41 | 0.981 | O 48% |
| 16 | 2.92 to 3.28 | −0.64 | 0.37 | 0.979 | O 47% |
| 17 | 3.15 to 3.38 | −0.51 | 0.32 | 0.978 | O 46% |
| 18 | 3.28 to 3.51 | −0.49 | 0.26 | 0.976 | O 49% |
| 19 | 3.35 to 3.64 | −0.41 | 0.26 | 0.974 | O 51% |
| 20 | 3.47 to 3.81 | −0.40 | 0.18 | 0.972 | O 50% |
| 21 | 3.66 to 3.95 | −0.31 | 0.20 | 0.970 | O 52% |
| 22 | 3.78 to 4.14 | −0.34 | 0.19 | 0.967 | O 54% |
| 23 | 3.88 to 4.26 | −0.28 | 0.17 | 0.965 | O 55% |
| 24 | 4.04 to 4.46 | −0.22 | 0.17 | 0.962 | O 54% |
| 25 | 4.20 to 4.62 | −0.13 | 0.18 | 0.959 | O 54% |
| 26 | 4.43 to 4.81 | −0.14 | 0.17 | 0.955 | O 54% |
| 27 | 4.64 to 4.92 | −0.21 | 0.17 | 0.952 | O 43% |
| 28 | 4.80 to 5.01 | −0.29 | 0.18 | 0.950 | Cu 36% |
| 29 | 4.90 to 5.18 | −0.19 | 0.16 | 0.948 | O 47% |
| 30 | 5.04 to 5.37 | −0.10 | 0.17 | 0.944 | O 55% |
| 31 | 5.19 to 5.50 | −0.11 | 0.16 | 0.941 | O 57% |
| 32 | 5.35 to 5.66 | −0.02 | 0.14 | 0.938 | O 57% |
| 33 | 5.50 to 5.83 | 0.02 | 0.13 | 0.934 | O 58% |
| 34 | 5.63 to 5.98 | 0.04 | 0.13 | 0.931 | O 60% |
| 35 | 5.83 to 6.16 | 0.11 | 0.11 | 0.927 | O 60% |
| 36 | 5.95 to 6.27 | 0.11 | 0.15 | 0.924 | O 59% |
| 37 | 6.09 to 6.41 | 0.19 | 0.12 | 0.920 | O 56% |
| 38 | 6.24 to 6.54 | 0.22 | 0.14 | 0.917 | O 55% |
| 39 | 6.38 to 6.70 | 0.25 | 0.17 | 0.914 | O 59% |
| 40 | 6.58 to 6.92 | 0.24 | 0.13 | 0.909 | O 61% |
| 41 | 6.74 to 7.04 | 0.26 | 0.12 | 0.904 | O 62% |
| 42 | 6.91 to 7.19 | 0.20 | 0.10 | 0.900 | O 66% |
| 43 | 7.10 to 7.36 | 0.17 | 0.11 | 0.896 | O 68% |
| 44 | 7.29 to 7.58 | 0.16 | 0.11 | 0.891 | O 69% |
| 45 | 7.44 to 7.83 | 0.16 | 0.09 | 0.885 | O 69% |
| 46 | 7.62 to 7.95 | 0.14 | 0.10 | 0.880 | O 70% |
| 47 | 7.78 to 8.08 | 0.11 | 0.10 | 0.875 | O 72% |
| 48 | 8.00 to 8.23 | 0.00 | 0.13 | 0.871 | O 72% |
| 49 | 8.09 to 8.43 | 0.04 | 0.09 | 0.866 | O 68% |
| 50 | 8.30 to 8.57 | 0.03 | 0.10 | 0.861 | O 72% |
| 51 | 8.48 to 8.77 | 0.05 | 0.08 | 0.856 | O 72% |
| 52 | 8.58 to 8.90 | 0.02 | 0.10 | 0.852 | O 71% |
| 53 | 8.80 to 9.05 | 0.06 | 0.10 | 0.846 | O 72% |
| 54 | 9.00 to 9.24 | 0.02 | 0.10 | 0.841 | O 73% |
| 55 | 9.15 to 9.43 | 0.03 | 0.11 | 0.835 | O 75% |
| 56 | 9.29 to 9.58 | 0.13 | 0.10 | 0.829 | O 74% |
| 57 | 9.42 to 9.71 | 0.14 | 0.08 | 0.825 | O 74% |
| 58 | 9.59 to 9.86 | 0.14 | 0.09 | 0.821 | O 74% |
| 59 | 9.72 to 9.99 | 0.13 | 0.08 | 0.816 | O 74% |
| 60 | 9.87 to 10.14 | 0.16 | 0.08 | 0.811 | O 75% |
| 61 | 10.05 to 10.39 | 0.18 | 0.10 | 0.805 | O 76% |
| 62 | 10.15 to 10.56 | 0.15 | 0.09 | 0.799 | O 74% |
| 63 | 10.28 to 10.69 | 0.17 | 0.09 | 0.794 | O 73% |
| 64 | 10.45 to 10.85 | 0.19 | 0.10 | 0.788 | O 72% |
| 65 | 10.79 to 11.08 | 0.21 | 0.12 | 0.780 | O 73% |
| 66 | 10.90 to 11.20 | 0.30 | 0.14 | 0.775 | O 74% |
| 67 | 11.09 to 11.37 | 0.32 | 0.12 | 0.770 | O 74% |
| 68 | 11.18 to 11.52 | 0.37 | 0.12 | 0.764 | O 74% |
| 69 | 11.44 to 11.73 | 0.36 | 0.14 | 0.756 | O 74% |
| 70 | 11.62 to 11.99 | 0.35 | 0.13 | 0.750 | O 75% |
| 71 | 11.83 to 12.14 | 0.40 | 0.09 | 0.743 | O 77% |
| 72 | 12.03 to 12.32 | 0.42 | 0.10 | 0.736 | O 77% |
| 73 | 12.16 to 12.50 | 0.35 | 0.07 | 0.730 | O 75% |
| 74 | 12.38 to 12.72 | 0.38 | 0.05 | 0.724 | O 71% |
| 75 | 13.11 to 13.23 | 0.66 | 0.06 | 0.700 | O 79% |
| 76 | 13.26 to 13.46 | 0.64 | 0.09 | 0.693 | O 81% |
| 77 | 13.61 to 14.01 | 0.87 | 0.08 | 0.675 | O 79% |
| 78 | 14.03 to 14.38 | 0.72 | 0.04 | 0.661 | O 77% |
| 79 | 14.52 to 14.78 | 0.68 | 0.06 | 0.645 | O 71% |
| 80 | 14.75 to 14.99 | 0.80 | 0.08 | 0.637 | O 71% |
| 81 | 15.00 to 15.30 | 0.62 | 0.06 | 0.627 | O 72% |
| 82 | 15.26 to 15.46 | 0.88 | 0.08 | 0.618 | O 73% |
| 83 | 15.70 to 16.00 | 0.70 | 0.09 | 0.601 | Be 48% |
| 84 | 16.07 to 16.40 | 0.79 | 0.10 | 0.587 | Be 57% |
| 85 | 16.76 to 17.11 | 0.96 | 0.06 | 0.560 | Be 54% |
| 86 | 17.15 to 17.43 | 0.72 | 0.05 | 0.547 | Be 60% |
| 87 | 17.70 to 17.83 | 0.82 | 0.06 | 0.531 | O 48% |
| 88 | 18.02 to 18.17 | 0.78 | 0.05 | 0.519 | Be 56% |
| 89 | 18.41 to 18.64 | 0.45 | 0.21 | 0.504 | Be 65% |
| 90 | 18.59 to 18.83 | 0.81 | 0.18 | 0.499 | Be 61% |
| 91 | 19.78 to 20.01 | 0.95 | 0.05 | 0.457 | Be 58% |
| 92 | 20.00 to 20.28 | 0.92 | 0.08 | 0.450 | Be 61% |
| 93 | 20.25 to 20.48 | 1.01 | 0.07 | 0.441 | Be 65% |
| 94 | 20.48 to 20.65 | 1.05 | 0.08 | 0.435 | Be 65% |
| 95 | 20.56 to 20.76 | 1.08 | 0.06 | 0.432 | Be 64% |
| 96 | 20.83 to 21.13 | 0.93 | 0.10 | 0.421 | Be 62% |
| 97 | 21.07 to 21.30 | 0.85 | 0.08 | 0.415 | Be 62% |
| 98 | 21.22 to 21.58 | 0.76 | 0.06 | 0.408 | Be 57% |
| 99 | 21.79 to 22.02 | 0.70 | 0.03 | 0.392 | Be 66% |
| 100 | 22.00 to 22.31 | 0.62 | 0.04 | 0.385 | Be 61% |
| 101 | 22.33 to 22.55 | 0.66 | 0.05 | 0.376 | O 48% |
| 102 | 22.47 to 22.78 | 0.66 | 0.05 | 0.372 | O 49% |
| 103 | 22.70 to 23.05 | 0.67 | 0.05 | 0.364 | O 46% |
| 104 | 22.91 to 23.39 | 0.68 | 0.05 | 0.356 | Be 52% |
| 105 | 23.35 to 23.83 | 0.53 | 0.04 | 0.343 | O 51% |
| 106 | 23.58 to 24.26 | 0.50 | 0.05 | 0.333 | O 59% |
| 107 | 24.25 to 24.57 | 0.50 | 0.05 | 0.320 | O 64% |
| 108 | 24.42 to 24.77 | 0.47 | 0.04 | 0.314 | O 65% |
| 109 | 24.72 to 25.26 | 0.43 | 0.04 | 0.305 | O 65% |
| 110 | 25.37 to 25.77 | 0.41 | 0.05 | 0.290 | O 66% |
| 111 | 25.68 to 26.05 | 0.43 | 0.07 | 0.282 | O 70% |
| 112 | 26.05 to 26.38 | 0.40 | 0.04 | 0.273 | O 72% |
| 113 | 26.28 to 26.67 | 0.34 | 0.05 | 0.267 | O 72% |
| 114 | 26.59 to 27.20 | 0.51 | 0.10 | 0.255 | O 77% |
| 115 | 27.15 to 27.80 | 0.44 | 0.09 | 0.245 | O 76% |
| 116 | 27.74 to 27.93 | 0.27 | 0.02 | 0.237 | O 69% |
| 117 | 27.98 to 28.34 | 0.28 | 0.03 | 0.229 | O 76% |
| 118 | 28.47 to 28.85 | 0.34 | 0.04 | 0.220 | O 81% |
| 119 | 28.76 to 29.16 | 0.29 | 0.04 | 0.212 | O 78% |
| 120 | 29.24 to 29.61 | 0.23 | 0.03 | 0.204 | O 79% |
| 121 | 29.55 to 29.91 | 0.29 | 0.04 | 0.198 | O 76% |
| 122 | 29.95 to 30.20 | 0.22 | 0.02 | 0.192 | O 78% |
| 123 | 30.25 to 30.54 | 0.21 | 0.03 | 0.186 | O 76% |
| 124 | 30.44 to 30.85 | 0.17 | 0.01 | 0.181 | O 74% |
| 125 | 31.29 to 31.79 | 0.29 | 0.01 | 0.166 | O 77% |
| 126 | 31.70 to 32.03 | 0.29 | 0.01 | 0.160 | O 74% |

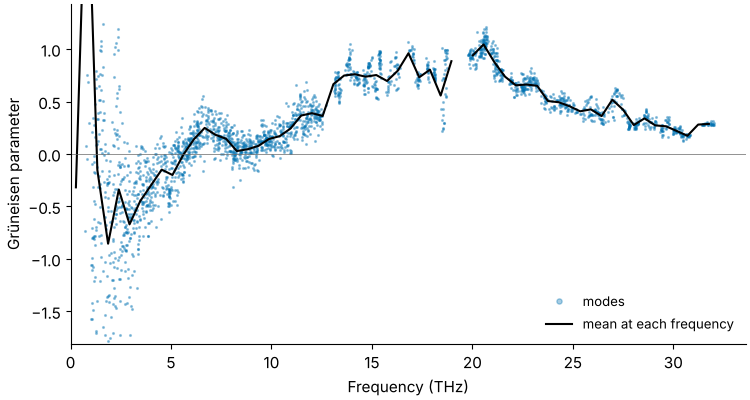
The volume Grüneisen parameters of 2,500 modes of S3 picked at random from the mesh, of which 31 lie outside the plot. A positive one softens as the crystal swells. Modes with a negative one hold 33.2% of the heat capacity at 300 K.

#### Expansion to first order

Warming at a fixed cell builds up a thermal pressure, positive in compression, whose slope with temperature is Σ c·γᵢ/V over the modes, where c is a mode's heat capacity. Letting the cell yield turns that into α = S·Σ c·γ/V. At 300 K, Cv = 2.0754 k per atom and V = 14.814 Å³ per atom, so Cv/V = 1.9343 MPa/K.

| Direction | γ, weighted by heat capacity | Thermal pressure's slope (MPa/K) | α (10⁻⁶/K) |
| --- | --- | --- | --- |
| xx | 0.392 | 0.758 | 13.69 |
| yy | 0.060 | 0.116 | −5.84 |
| zz | 0.012 | 0.023 | −1.67 |
| yz | 0.059 | 0.114 | 2.79 |
| xz | −0.206 | −0.399 | −13.28 |
| xy | −0.326 | −0.631 | −29.57 |

The first three add up to a volume coefficient of 6.2×10⁻⁶/K, and the shears are engineering strains. The tensor's principal values are −14.1, −3.0, 23.3×10⁻⁶/K. Zero-point motion alone swells the static cell by 0.75% in volume. The heat capacity at constant pressure adds T·V·α·C·α, which is 0.0109 k per atom at 300 K.

| T (K) | γ = αBV/Cv | α along a (10⁻⁶/K) | along b | along c | α volume | Volume over the static one (%) | Cp (J/(K mol of atoms)) |
| --- | --- | --- | --- | --- | --- | --- | --- |
| 30 | 0.056 | 9.01 | −6.91 | −3.13 | 0.27 | 0.750 | 1.695 |
| 40 | −0.050 | 10.08 | −8.11 | −3.81 | −0.37 | 0.750 | 2.590 |
| 50 | −0.090 | 10.64 | −8.87 | −4.23 | −0.87 | 0.749 | 3.484 |
| 75 | −0.091 | 11.22 | −9.71 | −4.66 | −1.44 | 0.746 | 5.643 |
| 100 | −0.060 | 11.48 | −9.85 | −4.69 | −1.29 | 0.743 | 7.617 |
| 125 | −0.026 | 11.74 | −9.67 | −4.54 | −0.67 | 0.740 | 9.370 |
| 150 | 0.007 | 12.03 | −9.36 | −4.28 | 0.21 | 0.740 | 10.919 |
| 200 | 0.061 | 12.64 | −8.60 | −3.57 | 2.32 | 0.746 | 13.536 |
| 250 | 0.100 | 13.22 | −7.87 | −2.80 | 4.40 | 0.763 | 15.649 |
| 300 | 0.128 | 13.70 | −7.25 | −2.10 | 6.18 | 0.789 | 17.347 |
| 350 | 0.146 | 14.08 | −6.76 | −1.52 | 7.64 | 0.824 | 18.701 |
| 400 | 0.159 | 14.39 | −6.38 | −1.04 | 8.80 | 0.865 | 19.777 |
| 450 | 0.169 | 14.63 | −6.07 | −0.66 | 9.72 | 0.912 | 20.635 |
| 500 | 0.176 | 14.83 | −5.83 | −0.35 | 10.45 | 0.962 | 21.324 |
| 600 | 0.185 | 15.11 | −5.49 | 0.10 | 11.52 | 1.072 | 22.339 |
| 700 | 0.191 | 15.30 | −5.26 | 0.40 | 12.23 | 1.191 | 23.032 |
| 800 | 0.195 | 15.43 | −5.10 | 0.61 | 12.72 | 1.316 | 23.526 |
| 900 | 0.197 | 15.52 | −4.98 | 0.76 | 13.08 | 1.445 | 23.891 |
| 1000 | 0.199 | 15.59 | −4.90 | 0.87 | 13.34 | 1.577 | 24.171 |

Under 30 K the mesh is too coarse for the few modes that count.

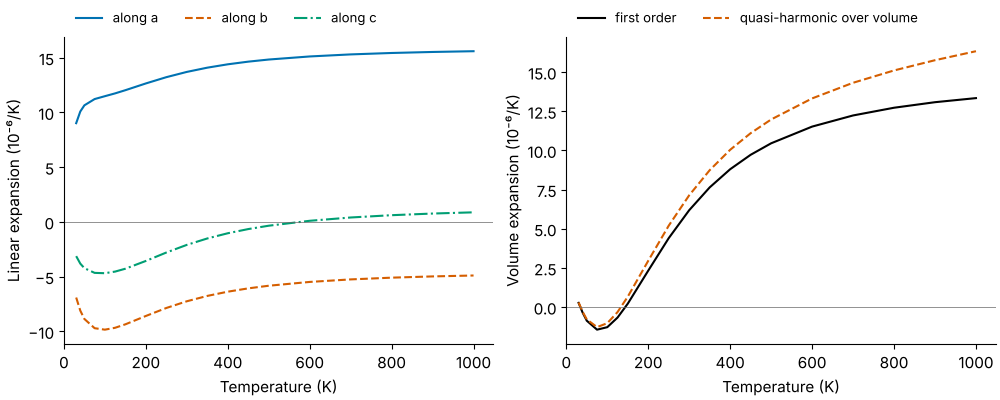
The coefficients of thermal expansion of S3, along the conventional cell's axes to first order (left) and of its volume (right). The quasi-harmonic curve ends where its least free energy leaves the volumes in the fit, or at 1,000 K.

#### The quasi-harmonic approximation over volume

At each of these volumes the cell's shape and the atoms were relaxed in the static potential, and the phonons were calculated again. Energies are in meV per atom, the static one being measured from the static minimum.

| Change (%) | Volume (Å³/atom) | Static energy | Static pressure (GPa) | Lowest mode (THz) | Mean (THz) | Phonons' free energy at 0 K | 300 K | 600 K | 900 K | In the fit |
| --- | --- | --- | --- | --- | --- | --- | --- | --- | --- | --- |
| −3.5 | 14.295 | 2.28 | 1.419 | 0.26 | 13.180 | 81.76 | 52.71 | −29.99 | −147.75 | yes |
| −2.0 | 14.517 | 0.74 | 0.805 | 0.26 | 13.119 | 81.39 | 52.28 | −30.58 | −148.57 | yes |
| −1.0 | 14.665 | 0.18 | 0.401 | 0.26 | 13.077 | 81.12 | 51.99 | −30.99 | −149.12 | yes |
| 0.0 | 14.814 | 0.00 | 0.000 | 0.27 | 13.033 | 80.85 | 51.70 | −31.38 | −149.65 | yes |
| 1.0 | 14.962 | 0.18 | −0.397 | 0.27 | 12.988 | 80.57 | 51.42 | −31.76 | −150.16 | yes |
| 2.0 | 15.110 | 0.73 | −0.790 | 0.28 | 12.941 | 80.28 | 51.11 | −32.18 | −150.73 | yes |
| 3.5 | 15.332 | 2.23 | −1.369 | 0.28 | 12.868 | 79.83 | 50.66 | −32.78 | −151.53 | yes |
| 5.0 | 15.554 | 4.52 | −1.936 | 0.28 | 12.790 | 79.34 | 50.14 | −33.49 | −152.48 | yes |
| 7.0 | 15.851 | 8.79 | −2.669 | 0.24 | 12.682 | 78.67 | 49.32 | −34.70 | −154.16 | yes |
| 9.5 | 16.221 | 8.68 | −1.670 | 0.22 | 12.817 | 79.51 | 49.65 | −34.71 | −154.39 | no |

Modes that are imaginary or under 0.1 THz are left out of the sums, and take their entropy with them. So the fit uses the longest run of volumes round the static one in which a real lowest mode keeps a third of its frequency, the share that is left out changes by under 0.05%, the cell relaxed, and the results lie on smooth curves.

The static energy is fitted by a third-order Birch–Murnaghan curve, which gives the calculated pressures within 0.01 GPa, and the phonons' free energy by a parabola, which misses it at 300 K by at most 0.045 meV per atom. Their sum F is least at the equilibrium volume. There B = V·∂²F/∂V², α = (∂s/∂V)/B with s the entropy, and Cp = Cv + T·V·B·α².

| T (K) | Volume (Å³/atom) | B (GPa) | α volume (10⁻⁶/K) | The same to first order | Cp (J/(K mol of atoms)) |
| --- | --- | --- | --- | --- | --- |
| 0 | 14.9282 | 38.8 | 0.0 | 0.0 | 0.000 |
| 50 | 14.9282 | 38.8 | −0.8 | −0.9 | 3.465 |
| 75 | 14.9278 | 38.8 | −1.3 | −1.4 | 5.621 |
| 100 | 14.9274 | 38.8 | −1.0 | −1.3 | 7.594 |
| 125 | 14.9270 | 38.8 | −0.3 | −0.7 | 9.345 |
| 150 | 14.9270 | 38.7 | 0.7 | 0.2 | 10.892 |
| 200 | 14.9286 | 38.7 | 3.0 | 2.3 | 13.502 |
| 250 | 14.9317 | 38.6 | 5.2 | 4.4 | 15.605 |
| 300 | 14.9364 | 38.5 | 7.1 | 6.2 | 17.291 |
| 350 | 14.9422 | 38.4 | 8.7 | 7.6 | 18.630 |
| 400 | 14.9492 | 38.3 | 10.0 | 8.8 | 19.692 |
| 450 | 14.9570 | 38.1 | 11.1 | 9.7 | 20.536 |
| 500 | 14.9659 | 38.0 | 12.0 | 10.5 | 21.211 |
| 600 | 14.9846 | 37.7 | 13.3 | 11.5 | 22.197 |
| 700 | 15.0056 | 37.4 | 14.3 | 12.2 | 22.863 |
| 800 | 15.0278 | 37.1 | 15.1 | 12.7 | 23.331 |
| 900 | 15.0507 | 36.8 | 15.8 | 13.1 | 23.671 |
| 1000 | 15.0752 | 36.5 | 16.3 | 13.3 | 23.926 |

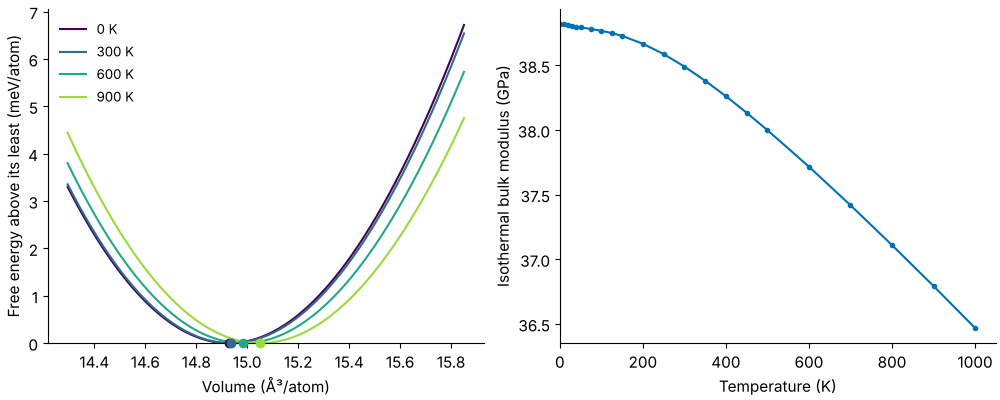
The fitted quasi-harmonic free energy of S3 against volume, each curve measured from its own lowest value, with a dot on each minimum that lies inside the range (left). The bulk modulus is the curvature at the minimum (right).

#### Error bars

The first-order calculation was repeated with a supercell of 1176 atoms, a mesh of 6×6×6 and strains of ±1.0%. Its lowest mode is 0.31 THz. At 300 K the two runs give the following.

| Run | α along a (10⁻⁶/K) | along b | along c | α volume | γ = αBV/Cv | Static B (GPa) | Cp (J/(K mol of atoms)) | Entropy (J/(K mol of atoms)) |
| --- | --- | --- | --- | --- | --- | --- | --- | --- |
| Main | 13.70 | −7.25 | −2.10 | 6.18 | 0.13 | 39.89 | 17.35 | 19.29 |
| Repeated | 13.56 | −8.24 | −1.41 | 5.82 | 0.12 | 39.86 | 17.35 | 19.29 |

The fit over volume was repeated without an outer volume.

| Fit | B (GPa) | α volume (10⁻⁶/K) |
| --- | --- | --- |
| All volumes | 38.49 | 7.14 |
| Without the smallest | 38.12 | 6.35 |
| Without the largest | 39.16 | 6.55 |

| Value | Source | Arithmetic | Change |
| --- | --- | --- | --- |
| Volume expansion, first order (10⁻⁶/K) | supercell, mesh and strain | 5.82 − 6.18 | −0.36 |
| Volume expansion, first order (10⁻⁶/K) | the two theories | 7.14 − 6.18 | 0.96 |
| Volume expansion, quasi-harmonic over volume (10⁻⁶/K) | the two theories | 6.18 − 7.14 | −0.96 |
| Volume expansion, quasi-harmonic over volume (10⁻⁶/K) | the fit's range | 6.35 − 7.14 | −0.79 |
| Grüneisen parameter, αBV/Cv | supercell, mesh and strain | 0.12 − 0.13 | −0.01 |
| Grüneisen parameter, αBV/Cv | the two theories | 0.96 × 0.0206, which is BV/Cv in 10⁶ K | 0.02 |
| Cp (J/(K mol of atoms)) | supercell, mesh and strain | 17.35 − 17.35 | 0.00 |
| Cp (J/(K mol of atoms)) | the expansion's bar | 2 × 1.03/40.51 × 0.09, which is Cp − Cv; 40.51 is the sum of the principal expansions without their signs | 0.00 |
| Vibrational entropy (J/(K mol of atoms)) | supercell, mesh and strain | 19.29 − 19.29 | 0.00 |
| Static bulk modulus (GPa) | supercell, mesh and strain | 39.86 − 39.89 | −0.03 |
| Bulk modulus, quasi-harmonic over volume (GPa) | the fit's range | 39.16 − 38.49 | 0.67 |

A value's bar is the root of the sum of the squares of its changes, and at least one in the last place that is printed.

### The polymorph's values

| At 300 K | Value | Error bar | The bar covers |
| --- | --- | --- | --- |
| Volume expansion, first order (10⁻⁶/K) | 6.2 | ±1.0 | supercell, mesh and strain; the two theories |
| Volume expansion, quasi-harmonic over volume (10⁻⁶/K) | 7.1 | ±1.2 | the two theories; the fit's range |
| Grüneisen parameter, αBV/Cv | 0.13 | ±0.02 | supercell, mesh and strain; the two theories |
| Cp (J/(K mol of atoms)) | 17.35 | ±0.01 | supercell, mesh and strain; the expansion's bar |
| Vibrational entropy (J/(K mol of atoms)) | 19.29 | ±0.01 | supercell, mesh and strain |
| Static bulk modulus (GPa) | 39.9 | ±0.1 | supercell, mesh and strain |
| Bulk modulus, quasi-harmonic over volume (GPa) | 38.5 | ±0.7 | the fit's range |
| Cp (J/(g K)) | 0.582 | ±0.001 | supercell, mesh and strain; the expansion's bar |
| Debye temperature of the hot limit, from the mean square frequency (K) | 978 | not calculated | nothing |

The linear expansion of S3 at 300 K, to first order and in 10⁻⁶/K, is:

| Run | Along a | Along b | Along c | Least principal value | Middle | Greatest |
| --- | --- | --- | --- | --- | --- | --- |
| Main | 13.7 | −7.3 | −2.1 | −14.1 | −3.0 | 23.3 |
| Repeated with other settings | 13.6 | −8.2 | −1.4 | −15.3 | −2.3 | 23.4 |

As a test, six supercells were drawn from the harmonic phonons' own distribution of displacements, with zero-point motion. This is the rms force that the harmonic constants miss in them, as a share of the whole, at the first of 100, 300 and 600 K where it passes 40%. The test's supercell is smaller than the phonons', and has harmonic constants of its own. A large share need not shift an element's mean frequency much.

| T (K) | All atoms of S3 | Be | O | V | Cu | I |
| --- | --- | --- | --- | --- | --- | --- |
| 300 | 26% | 31% | 25% | 22% | 41% | 76% |

No bar covers anharmonicity beyond the quasi-harmonic level or the functional's error. The potential has no spins, so magnetic order, its heat capacity and its coupling to the lattice are left out. For I in S3 76% of the rms force isn't harmonic at 300 K, so that element's motion is rough from there. No separate long-range electric term is added to the phonons, so the splitting of longitudinal from transverse optical modes is missing at Γ and rough near it. Values above room temperature assume that the phase survives.

The route over volume fits a parabola to the phonons' free energy and entropy. On the same volumes, other polynomials give:

| T (K) | Fit | Volume expansion (10⁻⁶/K) | Bulk modulus (GPa) |
| --- | --- | --- | --- |
| 300 | Parabola, as above | 7.1 | 38.5 |
| 300 | Cubic | 5.3 | 39.0 |
| 300 | Quartic | 5.7 | 39.6 |

So these quasi-harmonic values hang on the fit's order, which no bar covers. The higher orders also follow the noise more, so they don't replace the parabola's.

## Inelastic neutron scattering of polymorph S3

The phonons here are calculated in the learned interatomic potential that was used for the structure search.

A neutron that creates a phonon loses that phonon's energy, so the scattering at each momentum transfer Q maps the spectrum. For one mode of angular frequency ω and eigenvector e, the strength is |Σ b·exp(−Q·U·Q/2)·(Q·e)/√m|²·(n + 1)·ħ/(2ω). Σ runs over the primitive cell's N atoms, b is the natural element's coherent scattering length in pymatgen's table, U the atom's mean square displacement, m its mass and n the mode's occupation. The dynamical matrix is taken at Q with the atoms' positions in its phases, so e already holds the phase factor through which the atoms interfere. S(Q, E) is the sum of the strengths in an energy bin, averaged over the directions of Q, and divided by N and by the bin's width. Modes under 0.1 THz are left out.

### Polymorph S3

The phonons are the learned potential's, from a supercell of 2772 atoms. In each of 40 shells of Q, 0.25 1/Å thick, 100 vectors were drawn at random. The table gives S(Q, E) in thousandths of fm² per meV and atom, averaged over ranges of Q in 1/Å. Empty rows are skipped. Below the optical modes the scattering comes from few of the vectors, and is the least sure. Warming fills the low modes, but its thermal factor also weakens every one-phonon line, so the warm spectrum can lie under the cold one at high energies.

| Energy (meV) | 20 K, Q 0 to 2 | 20 K, Q 2 to 4 | 20 K, Q 4 to 6 | 20 K, Q 6 to 8 | 20 K, Q 8 to 10 | 300 K, Q 2 to 10 |
| --- | --- | --- | --- | --- | --- | --- |
| 0.0 to 2.6 | 0.9 | 3.8 | 6.4 | 29.0 | 21.8 | 91.6 |
| 2.6 to 5.2 | 3.9 | 31.7 | 80.8 | 126.5 | 196.5 | 339.7 |
| 5.2 to 7.8 | 3.7 | 28.2 | 78.2 | 119.6 | 194.8 | 247.2 |
| 7.8 to 10.4 | 3.9 | 30.1 | 83.4 | 142.1 | 197.3 | 211.8 |
| 10.4 to 13.0 | 3.1 | 26.2 | 79.1 | 132.3 | 190.3 | 168.9 |
| 13.0 to 15.6 | 2.9 | 25.7 | 75.6 | 124.4 | 182.8 | 139.6 |
| 15.6 to 18.2 | 2.1 | 19.8 | 57.5 | 91.3 | 137.3 | 95.4 |
| 18.2 to 20.8 | 1.9 | 16.8 | 47.8 | 80.1 | 113.6 | 70.4 |
| 20.8 to 23.4 | 1.6 | 16.4 | 44.0 | 72.4 | 108.2 | 62.7 |
| 23.4 to 26.0 | 1.6 | 14.4 | 41.3 | 69.6 | 100.6 | 55.0 |
| 26.0 to 28.6 | 1.6 | 12.8 | 36.9 | 58.1 | 91.1 | 46.0 |
| 28.6 to 31.2 | 1.5 | 11.0 | 31.8 | 51.0 | 81.6 | 38.4 |
| 31.2 to 33.8 | 1.6 | 11.1 | 30.9 | 49.7 | 77.8 | 35.3 |
| 33.8 to 36.4 | 1.6 | 10.7 | 30.2 | 48.4 | 76.9 | 33.3 |
| 36.4 to 39.0 | 1.5 | 9.1 | 26.9 | 41.9 | 66.8 | 28.4 |
| 39.0 to 41.6 | 2.1 | 10.9 | 31.4 | 50.9 | 80.8 | 33.3 |
| 41.6 to 44.2 | 1.6 | 8.0 | 24.1 | 38.7 | 60.5 | 24.5 |
| 44.2 to 46.8 | 1.6 | 8.2 | 23.5 | 37.8 | 60.6 | 24.2 |
| 46.8 to 49.4 | 1.3 | 6.5 | 20.3 | 31.7 | 51.4 | 20.5 |
| 49.4 to 52.0 | 1.4 | 7.2 | 21.8 | 35.0 | 55.3 | 22.2 |
| 52.0 to 54.6 | 0.5 | 2.2 | 6.3 | 10.5 | 16.0 | 6.6 |
| 54.6 to 57.2 | 0.7 | 2.8 | 9.3 | 13.7 | 26.2 | 9.7 |
| 57.2 to 59.8 | 0.7 | 3.3 | 9.4 | 14.2 | 23.9 | 9.6 |
| 59.8 to 62.4 | 1.0 | 5.2 | 15.3 | 24.1 | 38.2 | 15.8 |
| 62.4 to 65.0 | 0.8 | 3.9 | 11.2 | 18.7 | 29.5 | 12.0 |
| 65.0 to 67.6 | 1.0 | 7.6 | 18.4 | 32.0 | 47.7 | 20.6 |
| 67.6 to 70.2 | 0.3 | 2.2 | 4.8 | 9.4 | 13.6 | 5.9 |
| 70.2 to 72.8 | 0.8 | 6.4 | 14.3 | 25.6 | 36.4 | 16.1 |
| 72.8 to 75.4 | 1.0 | 6.2 | 16.3 | 28.2 | 43.5 | 17.9 |
| 75.4 to 78.0 | 1.2 | 7.7 | 17.8 | 33.0 | 47.6 | 20.1 |
| 80.6 to 83.2 | 0.7 | 5.3 | 12.8 | 23.7 | 32.3 | 14.1 |
| 83.2 to 85.8 | 1.7 | 12.9 | 28.6 | 54.8 | 73.7 | 32.5 |
| 85.8 to 88.4 | 1.1 | 8.2 | 17.1 | 35.2 | 46.1 | 20.3 |
| 88.4 to 91.0 | 0.7 | 5.6 | 12.5 | 25.7 | 34.1 | 14.9 |
| 91.0 to 93.6 | 0.9 | 6.6 | 16.1 | 30.2 | 40.8 | 17.7 |
| 93.6 to 96.2 | 0.6 | 5.3 | 12.9 | 24.8 | 33.8 | 14.4 |
| 96.2 to 98.8 | 0.3 | 2.5 | 6.1 | 11.9 | 16.1 | 6.6 |
| 98.8 to 101.4 | 0.3 | 2.6 | 6.0 | 10.8 | 15.1 | 6.2 |
| 101.4 to 104.0 | 0.2 | 2.2 | 5.7 | 10.5 | 15.3 | 6.0 |
| 104.0 to 106.6 | 0.1 | 1.4 | 3.6 | 6.4 | 9.7 | 3.8 |
| 106.6 to 109.2 | 0.3 | 2.2 | 5.9 | 10.9 | 15.8 | 6.1 |
| 109.2 to 111.8 | 0.3 | 1.7 | 3.6 | 7.2 | 9.7 | 3.9 |
| 111.8 to 114.4 | 0.3 | 1.8 | 3.8 | 7.7 | 10.7 | 4.2 |
| 114.4 to 117.0 | 0.3 | 2.0 | 4.5 | 8.9 | 11.9 | 4.6 |
| 117.0 to 119.6 | 0.3 | 1.3 | 2.9 | 5.6 | 8.2 | 3.0 |
| 119.6 to 122.2 | 0.4 | 1.9 | 3.9 | 8.9 | 11.2 | 4.4 |
| 122.2 to 124.8 | 0.4 | 2.4 | 4.8 | 10.7 | 13.5 | 5.3 |
| 124.8 to 127.4 | 0.4 | 2.1 | 4.0 | 8.6 | 11.5 | 4.4 |
| 127.4 to 130.0 | 0.1 | 0.3 | 0.7 | 1.8 | 1.9 | 0.8 |
| 130.0 to 132.6 | 0.4 | 2.4 | 4.1 | 10.0 | 11.6 | 4.7 |

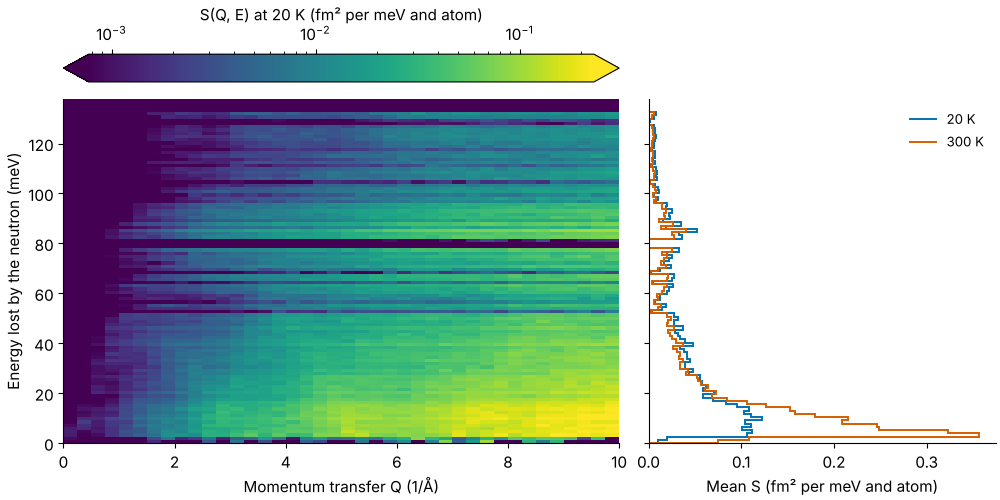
The coherent one-phonon scattering by a powder of S3 at 20 K (left, on a logarithmic scale), and its mean over Q from 2 to 10 1/Å at two temperatures (right). The speckle comes from sampling 100 vectors in each shell of Q.

These are the peaks of the mean spectrum at 20 K. A peak is a bin, 1.30 meV wide, that stands over three combined standard errors above the dip between it and any higher one. The search starts after the first bin that lies wholly above 0.1 THz, and at most the ten highest are listed.

| Energy (meV) | THz | S (fm² per meV and atom) | Standard error of S over ten batches of directions |
| --- | --- | --- | --- |
| 9.7 | 2.36 | 0.1226 | ±0.0026 |
| 20.1 | 4.87 | 0.0706 | ±0.0011 |
| 22.7 | 5.50 | 0.0623 | ±0.0008 |
| 33.1 | 8.01 | 0.0449 | ±0.0006 |
| 39.6 | 9.59 | 0.0478 | ±0.0004 |
| 46.1 | 11.16 | 0.0367 | ±0.0006 |
| 77.3 | 18.70 | 0.0332 | ±0.0004 |
| 82.5 | 19.96 | 0.0363 | ±0.0003 |
| 85.1 | 20.59 | 0.0522 | ±0.0009 |
| 87.7 | 21.21 | 0.0349 | ±0.0007 |

### Limits

As a test, six supercells were drawn from the harmonic phonons' own distribution of displacements, with zero-point motion. This is the rms force that the harmonic constants miss in them, as a share of the whole, at the first of 100, 300 and 600 K where it passes 40%. The test's supercell is smaller than the phonons', and has harmonic constants of its own. A large share need not shift an element's mean frequency much.

| T (K) | All atoms of S3 | Be | O | V | Cu | I |
| --- | --- | --- | --- | --- | --- | --- |
| 300 | 26% | 31% | 25% | 22% | 41% | 76% |

The bars cover the sampling alone. Incoherent scattering, absorption, scattering by several phonons and the modes' widths are left out, as is which Q and E an instrument can reach. For I in S3 76% of the rms force isn't harmonic at 300 K, so that element's motion is rough from there. No separate long-range electric term is added to the phonons, so the splitting of longitudinal from transverse optical modes is missing at Γ and rough near it. The potential has no spins, and magnetic scattering is left out.

## Powder patterns and thermal motion of polymorph S3

DFT here is VASP in r²SCAN+rVV10.

The phonons here are calculated in the learned interatomic potential that was used for the structure search.

A powder pattern is how a laboratory would recognise the phase. The lines' places follow from the cell by Bragg's law, λ = 2d sin θ, and their strengths from the structure factor F = Σ f·exp(−2π² g·U·g)·exp(2πi g·r), summed over the atoms. Here g is the reciprocal vector of length 1/d, r an atom's place, U its tensor of mean square displacements, and f its scattering strength. For X-rays f starts at the atomic number and falls with sin θ/λ, and for neutrons it's a fixed length, which doesn't grow with the atomic number. Both come from standard tables for neutral, natural atoms. The wavelength is set to λ = 1.5406 Å (copper Kα₁) throughout.

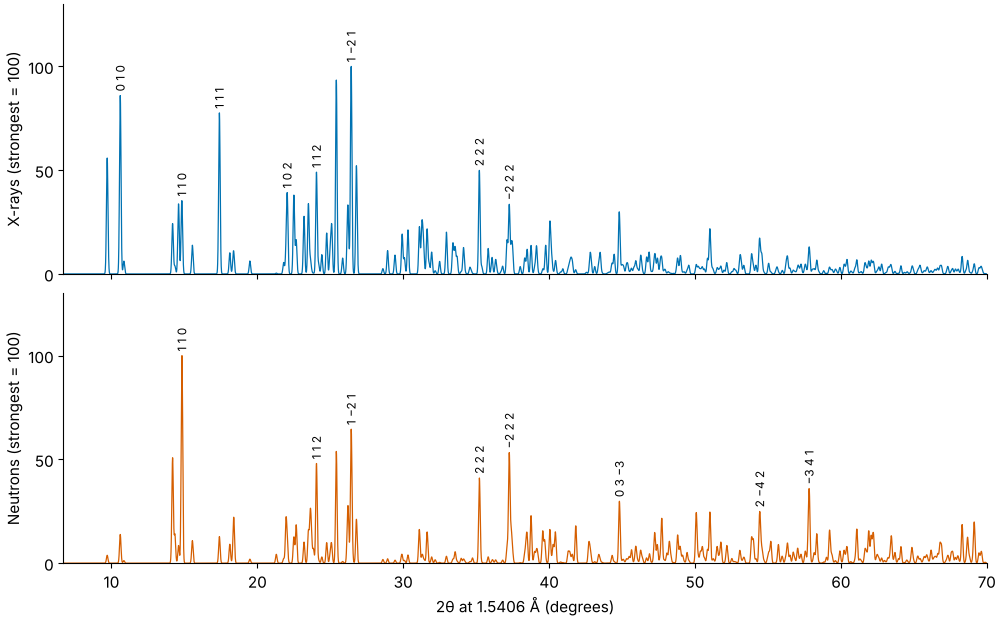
The calculated powder pattern of S3, for X-rays (top) and neutrons (bottom). Lines are given a full width of 0.12°, and some strong peaks are labelled, in the conventional cell of S3, by the reflection that adds the most at their top.

### Polymorph S3

DFT's static cell, in P1, has a = 8.113, b = 8.351 and c = 9.093 Å, with α = 88.3°, β = 87.9° and γ = 86.8°. The thermal strain comes from the learned potential's phonons in twelve strained cells. To first order it is the elastic compliance times Σ E·γ/V, where E is a mode's energy with its zero-point part, γ its Grüneisen tensor and V the volume. At 300 K that gives 0.57%, −0.02% and 0.19% along a, b and c. The cell then has a = 8.159, b = 8.349 and c = 9.111 Å, with α = 88.3°, β = 88.1° and γ = 87.3°, which is 0.8% larger in volume. The fractional coordinates are left as DFT's.

#### Thermal motion

An atom of mass m has U = Σ E·e·e*/(m·ω²), averaged over the mesh's wave vectors and summed over the branches, where E is a mode's energy with its zero-point part and e the atom's part of its eigenvector. These come from the learned potential's harmonic phonons, on a mesh of 8×8×6. A finite mesh misses a little of the longest waves' motion. At 300 K the distinct sites have the following, in Å², with B = 8π²U for the mean.

| Element and Wyckoff letter | x | y | z | Least U | Middle | Greatest | Mean U | B |
| --- | --- | --- | --- | --- | --- | --- | --- | --- |
| Be a | 0.2586 | 0.9292 | 0.4756 | 0.0075 | 0.0087 | 0.0097 | 0.0086 | 0.68 |
| Be a | 0.7206 | 0.0697 | 0.5228 | 0.0085 | 0.0095 | 0.0117 | 0.0099 | 0.78 |
| Be a | 0.9451 | 0.5088 | 0.2529 | 0.0076 | 0.0090 | 0.0128 | 0.0098 | 0.78 |
| Be a | 0.5613 | 0.7595 | 0.9925 | 0.0080 | 0.0087 | 0.0099 | 0.0089 | 0.70 |
| Be a | 0.4254 | 0.2352 | 0.0111 | 0.0079 | 0.0091 | 0.0101 | 0.0090 | 0.71 |
| Be a | 0.0271 | 0.4611 | 0.7579 | 0.0082 | 0.0095 | 0.0110 | 0.0095 | 0.75 |
| O a | 0.9174 | 0.5996 | 0.6549 | 0.0072 | 0.0121 | 0.0180 | 0.0125 | 0.98 |
| O a | 0.1211 | 0.3411 | 0.6462 | 0.0072 | 0.0127 | 0.0198 | 0.0132 | 1.04 |
| O a | 0.5616 | 0.8772 | 0.8429 | 0.0074 | 0.0112 | 0.0160 | 0.0115 | 0.91 |
| O a | 0.3545 | 0.1513 | 0.8734 | 0.0074 | 0.0112 | 0.0208 | 0.0131 | 1.04 |
| O a | 0.7775 | 0.8791 | 0.5727 | 0.0075 | 0.0103 | 0.0193 | 0.0124 | 0.98 |
| O a | 0.2022 | 0.1126 | 0.4252 | 0.0067 | 0.0078 | 0.0250 | 0.0132 | 1.04 |
| O a | 0.1030 | 0.8120 | 0.4772 | 0.0072 | 0.0181 | 0.0236 | 0.0163 | 1.29 |
| O a | 0.8742 | 0.1816 | 0.5299 | 0.0072 | 0.0210 | 0.0273 | 0.0185 | 1.46 |
| O a | 0.6431 | 0.8457 | 0.1281 | 0.0066 | 0.0079 | 0.0146 | 0.0097 | 0.77 |
| O a | 0.4106 | 0.1184 | 0.1606 | 0.0066 | 0.0083 | 0.0235 | 0.0128 | 1.01 |
| O a | 0.8560 | 0.6626 | 0.3417 | 0.0071 | 0.0099 | 0.0133 | 0.0101 | 0.80 |
| O a | 0.0667 | 0.3913 | 0.3438 | 0.0063 | 0.0092 | 0.0235 | 0.0130 | 1.03 |
| O a | 0.0597 | 0.6272 | 0.1369 | 0.0062 | 0.0091 | 0.0203 | 0.0119 | 0.94 |
| O a | 0.8139 | 0.4260 | 0.1641 | 0.0086 | 0.0183 | 0.0272 | 0.0180 | 1.43 |
| O a | 0.6713 | 0.0596 | 0.3535 | 0.0081 | 0.0193 | 0.0242 | 0.0172 | 1.36 |
| O a | 0.4071 | 0.8721 | 0.3657 | 0.0071 | 0.0108 | 0.0264 | 0.0148 | 1.17 |
| O a | 0.3801 | 0.6951 | 0.0300 | 0.0071 | 0.0147 | 0.0187 | 0.0135 | 1.07 |
| O a | 0.6000 | 0.2980 | 0.9761 | 0.0069 | 0.0188 | 0.0273 | 0.0177 | 1.39 |
| O a | 0.6964 | 0.6231 | 0.9348 | 0.0074 | 0.0102 | 0.0221 | 0.0132 | 1.04 |
| O a | 0.2870 | 0.3773 | 0.0787 | 0.0069 | 0.0083 | 0.0225 | 0.0126 | 0.99 |
| O a | 0.3026 | 0.9337 | 0.6487 | 0.0069 | 0.0091 | 0.0197 | 0.0119 | 0.94 |
| O a | 0.5710 | 0.1280 | 0.6310 | 0.0073 | 0.0113 | 0.0223 | 0.0136 | 1.08 |
| O a | 0.9148 | 0.3717 | 0.8738 | 0.0071 | 0.0114 | 0.0304 | 0.0163 | 1.29 |
| O a | 0.1601 | 0.5671 | 0.8443 | 0.0078 | 0.0092 | 0.0174 | 0.0115 | 0.91 |
| V a | 0.7546 | 0.4219 | 0.9882 | 0.0060 | 0.0078 | 0.0091 | 0.0076 | 0.60 |
| V a | 0.2265 | 0.5701 | 0.0243 | 0.0052 | 0.0062 | 0.0080 | 0.0065 | 0.51 |
| V a | 0.4490 | 0.0312 | 0.7499 | 0.0060 | 0.0075 | 0.0079 | 0.0071 | 0.56 |
| V a | 0.0568 | 0.2559 | 0.4975 | 0.0058 | 0.0067 | 0.0078 | 0.0068 | 0.54 |
| V a | 0.9192 | 0.7357 | 0.5051 | 0.0061 | 0.0069 | 0.0073 | 0.0068 | 0.53 |
| V a | 0.5346 | 0.9725 | 0.2548 | 0.0053 | 0.0063 | 0.0110 | 0.0075 | 0.59 |
| Cu a | 0.8713 | 0.7778 | 0.1341 | 0.0064 | 0.0098 | 0.0152 | 0.0105 | 0.83 |
| Cu a | 0.2396 | 0.2489 | 0.2525 | 0.0060 | 0.0072 | 0.0202 | 0.0112 | 0.88 |
| Cu a | 0.2421 | 0.7414 | 0.7382 | 0.0072 | 0.0119 | 0.0436 | 0.0209 | 1.65 |
| Cu a | 0.7257 | 0.7337 | 0.7452 | 0.0066 | 0.0099 | 0.0298 | 0.0154 | 1.22 |
| I a | 0.9879 | 0.9507 | 0.9217 | 0.0104 | 0.0241 | 0.0444 | 0.0263 | 2.08 |
| I a | 0.4723 | 0.5563 | 0.6099 | 0.0161 | 0.0281 | 0.0307 | 0.0250 | 1.97 |

| T (K) | Mean U of Be | Mean U of O | Mean U of V | Mean U of Cu | Mean U of I |
| --- | --- | --- | --- | --- | --- |
| 0 | 0.0039 | 0.0040 | 0.0016 | 0.0023 | 0.0026 |
| 100 | 0.0051 | 0.0060 | 0.0028 | 0.0053 | 0.0088 |
| 200 | 0.0071 | 0.0097 | 0.0049 | 0.0098 | 0.0172 |
| 300 | 0.0093 | 0.0137 | 0.0071 | 0.0145 | 0.0256 |
| 400 | 0.0117 | 0.0178 | 0.0093 | 0.0192 | 0.0341 |
| 600 | 0.0167 | 0.0262 | 0.0137 | 0.0287 | 0.0511 |
| 900 | 0.0245 | 0.0390 | 0.0205 | 0.0429 | 0.0766 |

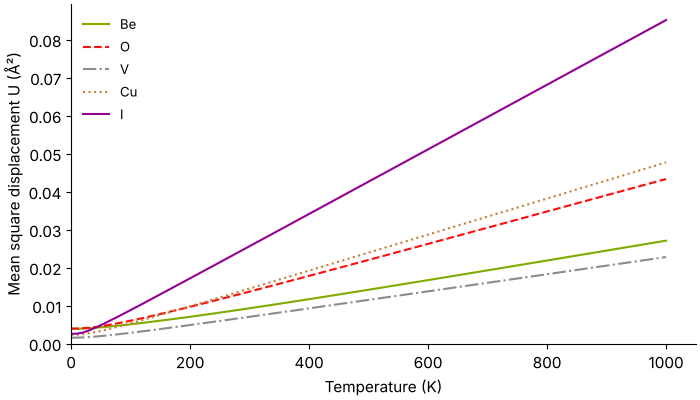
The harmonic mean square displacement along one direction in S3, averaged over directions and over each element's atoms. What remains at 0 K is zero-point motion.

#### The strongest X-ray line, worked through

For 1 −2 1, d = 3.3693 Å, so 2θ = 26.43° and sin θ/λ = 0.1484 per Å. Each element's sum is over its atoms in the calculated cell of 42, and holds their phases and thermal factors.

| Element | f (electrons) | Sum, real part | Imaginary part |
| --- | --- | --- | --- |
| Be | 2.48 | 4.457 | 0.054 |
| O | 6.50 | 8.155 | −0.398 |
| V | 18.71 | 4.648 | −0.051 |
| Cu | 25.42 | 0.063 | 0.307 |
| I | 45.81 | 1.904 | −0.130 |

Adding f times each sum gives |F| = 239.9 electrons. The line's strength is |F|² times the number of equivalent reflections, 2, times the Lorentz and polarisation factor (1 + cos²2θ)/(sin²θ·cos θ) = 35.4. Neutrons have the same form without the factor 1 + cos²2θ.

#### Lines

From 2θ = 3.1° to 70°, 380 distinct reflections reach 1% of the strongest for X-rays or for neutrons. These are the 150 strongest. Reflections that overlap are listed apart.

| h k l | d (Å) | 2θ (°) | Equivalents | X-ray F (electrons) | X-ray strength (strongest = 100) | Neutron F (fm) | Neutron strength (strongest = 100) |
| --- | --- | --- | --- | --- | --- | --- | --- |
| 0 0 1 | 9.1020 | 9.71 | 2 | 64.2 | 55.9 | 8.4 | 4.3 |
| 0 1 0 | 8.3359 | 10.60 | 2 | 87.1 | 86.1 | 17.6 | 15.8 |
| 1 0 0 | 8.1456 | 10.85 | 2 | 23.9 | 6.2 | 5.3 | 1.4 |
| 0 1 1 | 6.2359 | 14.19 | 2 | 62.1 | 24.3 | 44.9 | 58.0 |
| 1 0 1 | 6.1679 | 14.35 | 2 | 24.7 | 3.8 | 23.6 | 15.7 |
| 0 1 −1 | 6.0625 | 14.60 | 2 | 75.5 | 33.8 | 18.9 | 9.7 |
| 1 0 −1 | 5.9764 | 14.81 | 2 | 52.8 | 16.0 | 24.6 | 16.0 |
| 1 1 0 | 5.9667 | 14.84 | 2 | 59.5 | 20.3 | 61.5 | 100.0 |
| 1 −1 0 | 5.6947 | 15.55 | 2 | 51.5 | 13.9 | 22.7 | 12.4 |
| 1 1 1 | 5.0926 | 17.40 | 2 | 136.9 | 77.7 | 27.5 | 14.6 |
| 1 1 −1 | 4.8934 | 18.11 | 2 | 51.7 | 10.2 | 24.2 | 10.4 |
| −1 1 1 | 4.8215 | 18.39 | 2 | 45.8 | 7.8 | 36.3 | 22.8 |
| 0 0 2 | 4.5510 | 19.49 | 2 | 43.7 | 6.3 | 11.9 | 2.2 |
| 2 0 0 | 4.0728 | 21.80 | 2 | 45.9 | 5.5 | 14.0 | 2.4 |
| 0 1 2 | 4.0429 | 21.97 | 2 | 61.2 | 9.6 | 43.3 | 23.0 |
| 1 0 2 | 4.0277 | 22.05 | 2 | 119.8 | 36.5 | 27.0 | 8.9 |
| 0 1 −2 | 3.9478 | 22.50 | 2 | 124.8 | 37.9 | 35.0 | 14.3 |
| 1 0 −2 | 3.9204 | 22.66 | 2 | 82.2 | 16.2 | 42.7 | 21.1 |
| 0 2 1 | 3.8308 | 23.20 | 2 | 110.3 | 27.8 | 32.5 | 11.6 |
| 1 2 0 | 3.7826 | 23.50 | 2 | 123.0 | 33.7 | 40.0 | 17.2 |
| 2 0 1 | 3.7624 | 23.63 | 2 | 55.7 | 6.8 | 48.9 | 25.5 |
| 0 2 −1 | 3.7496 | 23.71 | 2 | 25.3 | 1.4 | 35.2 | 13.1 |
| 2 1 0 | 3.7286 | 23.85 | 2 | 12.4 | 0.3 | 27.2 | 7.7 |
| 1 1 2 | 3.6969 | 24.05 | 2 | 152.2 | 49.1 | 73.1 | 55.0 |
| 1 −2 0 | 3.6422 | 24.42 | 2 | 67.4 | 9.3 | 18.5 | 3.4 |
| 2 −1 0 | 3.5939 | 24.75 | 2 | 99.5 | 19.8 | 34.1 | 11.3 |
| 1 −1 2 | 3.5601 | 24.99 | 2 | 74.7 | 10.9 | 21.0 | 4.2 |
| −1 1 2 | 3.5503 | 25.06 | 2 | 38.1 | 2.8 | 23.3 | 5.2 |
| 1 1 −2 | 3.5450 | 25.10 | 2 | 98.0 | 18.6 | 24.4 | 5.6 |
| 2 1 1 | 3.5019 | 25.41 | 2 | 222.6 | 93.6 | 81.6 | 61.6 |
| 1 2 −1 | 3.4440 | 25.85 | 2 | 64.8 | 7.7 | 10.2 | 0.9 |
| 2 1 −1 | 3.4009 | 26.18 | 2 | 113.2 | 22.7 | 45.1 | 17.8 |
| −1 2 1 | 3.3939 | 26.24 | 2 | 94.2 | 15.7 | 46.8 | 19.0 |
| 1 −2 1 | 3.3693 | 26.43 | 2 | 239.9 | 100.0 | 90.8 | 70.7 |
| 2 −1 1 | 3.3609 | 26.50 | 2 | 17.7 | 0.5 | 28.8 | 7.1 |
| −2 1 1 | 3.3248 | 26.79 | 2 | 175.9 | 52.3 | 53.8 | 24.2 |
| 2 0 2 | 3.0839 | 28.93 | 2 | 88.6 | 11.3 | 18.2 | 2.4 |
| 0 2 −2 | 3.0313 | 29.44 | 2 | 69.3 | 6.6 | 15.1 | 1.6 |
| 2 2 0 | 2.9833 | 29.93 | 2 | 119.8 | 19.2 | 21.5 | 3.1 |
| 1 2 2 | 2.9686 | 30.08 | 2 | 76.2 | 7.7 | 15.1 | 1.5 |
| 2 1 2 | 2.9450 | 30.33 | 2 | 128.0 | 21.2 | 26.1 | 4.5 |
| 1 0 3 | 2.8732 | 31.10 | 2 | 87.6 | 9.4 | 50.3 | 15.9 |
| 2 2 1 | 2.8721 | 31.11 | 2 | 104.2 | 13.3 | 18.2 | 2.1 |
| −1 2 2 | 2.8584 | 31.27 | 2 | 123.4 | 18.5 | 19.9 | 2.5 |
| 1 2 −2 | 2.8529 | 31.33 | 2 | 93.7 | 10.6 | 22.8 | 3.2 |
| 2 −2 0 | 2.8473 | 31.39 | 2 | 93.0 | 10.4 | 7.1 | 0.3 |
| 2 1 −2 | 2.8270 | 31.62 | 2 | 65.9 | 5.1 | 19.6 | 2.3 |
| 0 1 −3 | 2.8255 | 31.64 | 2 | 116.9 | 16.2 | 48.6 | 14.4 |
| −2 1 2 | 2.7991 | 31.95 | 2 | 80.9 | 7.6 | 13.5 | 1.1 |
| 1 1 3 | 2.7533 | 32.49 | 2 | 73.6 | 6.1 | 8.5 | 0.4 |
| −2 2 1 | 2.7153 | 32.96 | 2 | 129.3 | 18.1 | 19.3 | 2.1 |
| 1 −1 3 | 2.6808 | 33.40 | 2 | 105.8 | 11.8 | 17.8 | 1.7 |
| 1 3 0 | 2.6681 | 33.56 | 2 | 106.0 | 11.7 | 33.3 | 6.0 |
| 1 1 −3 | 2.6581 | 33.69 | 2 | 88.3 | 8.1 | 13.7 | 1.0 |
| 3 0 1 | 2.6248 | 34.13 | 2 | 111.6 | 12.5 | 20.0 | 2.1 |
| 3 −1 0 | 2.5470 | 35.21 | 2 | 94.4 | 8.4 | 12.7 | 0.8 |
| 2 2 2 | 2.5463 | 35.22 | 2 | 209.0 | 41.0 | 93.1 | 43.4 |
| −1 3 1 | 2.5047 | 35.82 | 2 | 116.6 | 12.3 | 26.7 | 3.5 |
| 0 2 3 | 2.4866 | 36.09 | 2 | 90.3 | 7.2 | 14.9 | 1.1 |
| 2 0 3 | 2.4709 | 36.33 | 2 | 84.2 | 6.2 | 18.8 | 1.7 |
| 0 2 −3 | 2.4206 | 37.11 | 2 | 135.9 | 15.4 | 40.9 | 7.6 |
| −2 2 2 | 2.4107 | 37.27 | 2 | 197.5 | 32.3 | 114.0 | 58.6 |
| 2 1 3 | 2.4029 | 37.39 | 2 | 65.7 | 3.5 | 57.2 | 14.7 |
| 0 3 2 | 2.4020 | 37.41 | 2 | 99.9 | 8.2 | 21.8 | 2.1 |
| 2 0 −3 | 2.3969 | 37.49 | 2 | 116.7 | 11.1 | 37.0 | 6.1 |
| 2 3 0 | 2.3468 | 38.32 | 2 | 95.6 | 7.1 | 32.1 | 4.4 |
| 1 3 2 | 2.3404 | 38.43 | 2 | 46.2 | 1.7 | 43.5 | 8.1 |
| 2 −1 3 | 2.3366 | 38.50 | 2 | 119.5 | 11.0 | 52.8 | 11.9 |
| 1 2 −3 | 2.3214 | 38.76 | 2 | 131.6 | 13.2 | 77.6 | 25.3 |
| 3 0 −2 | 2.2999 | 39.14 | 2 | 104.1 | 8.1 | 19.5 | 1.6 |
| 3 2 1 | 2.2764 | 39.56 | 2 | 33.8 | 0.8 | 64.1 | 16.6 |
| −1 3 2 | 2.2690 | 39.69 | 2 | 35.1 | 0.9 | 54.5 | 12.0 |
| 1 3 −2 | 2.2649 | 39.77 | 2 | 137.3 | 13.5 | 17.2 | 1.2 |
| 2 3 −1 | 2.2497 | 40.05 | 2 | 171.3 | 20.7 | 66.2 | 17.4 |
| 2 −3 0 | 2.2471 | 40.10 | 2 | 95.0 | 6.4 | 21.1 | 1.8 |
| 3 −1 2 | 2.2428 | 40.17 | 2 | 100.9 | 7.1 | 20.1 | 1.6 |
| 1 −3 2 | 2.2374 | 40.28 | 2 | 34.4 | 0.8 | 50.0 | 9.8 |
| 3 2 −1 | 2.2300 | 40.42 | 2 | 53.8 | 2.0 | 55.5 | 12.0 |
| 3 −2 0 | 2.2280 | 40.45 | 2 | 82.4 | 4.7 | 38.2 | 5.7 |
| −2 3 1 | 2.1843 | 41.30 | 2 | 57.7 | 2.2 | 39.7 | 5.9 |
| 2 −3 1 | 2.1788 | 41.41 | 2 | 50.4 | 1.7 | 37.6 | 5.3 |
| 3 −2 1 | 2.1696 | 41.59 | 2 | 89.6 | 5.2 | 34.9 | 4.5 |
| −3 2 1 | 2.1587 | 41.81 | 2 | 50.6 | 1.6 | 46.7 | 8.0 |
| 1 1 4 | 2.1576 | 41.83 | 2 | 25.6 | 0.4 | 59.6 | 13.0 |
| 1 −1 4 | 2.1151 | 42.71 | 2 | 23.2 | 0.3 | 53.2 | 10.0 |
| −1 1 4 | 2.1110 | 42.80 | 2 | 115.1 | 8.1 | 43.1 | 6.6 |
| 3 2 2 | 2.1076 | 42.88 | 2 | 91.3 | 5.1 | 24.0 | 2.0 |
| 0 3 3 | 2.0786 | 43.50 | 2 | 116.2 | 7.9 | 9.2 | 0.3 |
| 4 0 0 | 2.0364 | 44.45 | 2 | 108.7 | 6.6 | 11.6 | 0.4 |
| 3 1 3 | 2.0219 | 44.79 | 2 | 112.0 | 6.9 | 28.4 | 2.6 |
| 0 2 4 | 2.0214 | 44.80 | 2 | 99.5 | 5.4 | 25.8 | 2.2 |
| 0 3 −3 | 2.0208 | 44.81 | 2 | 176.0 | 17.0 | 87.7 | 25.0 |
| 1 2 4 | 1.9856 | 45.65 | 2 | 64.5 | 2.2 | 47.5 | 7.1 |
| 3 1 −3 | 1.9445 | 46.68 | 2 | 114.9 | 6.6 | 30.3 | 2.8 |
| 4 1 −1 | 1.9379 | 46.84 | 2 | 116.5 | 6.7 | 1.5 | 0.0 |
| 4 −1 1 | 1.9230 | 47.23 | 2 | 111.8 | 6.1 | 69.0 | 14.2 |
| 1 −2 4 | 1.9208 | 47.29 | 2 | 102.1 | 5.1 | 36.7 | 4.0 |
| 1 2 −4 | 1.9160 | 47.41 | 2 | 32.3 | 0.5 | 52.1 | 8.0 |
| 0 4 2 | 1.9154 | 47.43 | 2 | 120.6 | 7.0 | 26.9 | 2.1 |
| −4 1 1 | 1.9042 | 47.72 | 2 | 115.7 | 6.4 | 91.2 | 24.3 |
| 2 4 0 | 1.8913 | 48.07 | 2 | 7.8 | 0.0 | 42.5 | 5.2 |
| 3 2 3 | 1.8850 | 48.24 | 2 | 30.5 | 0.4 | 63.1 | 11.4 |
| 4 2 0 | 1.8643 | 48.81 | 2 | 123.6 | 6.9 | 73.1 | 15.0 |
| 3 −3 1 | 1.8593 | 48.95 | 2 | 83.8 | 3.2 | 48.1 | 6.5 |
| −1 4 2 | 1.8416 | 49.45 | 2 | 52.9 | 1.2 | 45.8 | 5.8 |
| 2 −4 0 | 1.8211 | 50.05 | 2 | 32.4 | 0.4 | 44.4 | 5.3 |
| 2 3 −3 | 1.8195 | 50.09 | 2 | 87.0 | 3.2 | 93.1 | 23.3 |
| 4 1 −2 | 1.8058 | 50.50 | 2 | 83.4 | 2.9 | 44.1 | 5.2 |
| 3 3 −2 | 1.7940 | 50.85 | 2 | 133.7 | 7.4 | 52.8 | 7.3 |
| 0 1 5 | 1.7891 | 51.01 | 2 | 134.1 | 7.4 | 34.4 | 3.1 |
| 1 0 5 | 1.7887 | 51.02 | 2 | 174.6 | 12.5 | 97.0 | 24.5 |
| 2 2 −4 | 1.7725 | 51.52 | 2 | 64.2 | 1.6 | 55.6 | 7.9 |
| 1 3 4 | 1.7644 | 51.77 | 2 | 81.6 | 2.6 | 59.2 | 8.9 |
| 3 1 4 | 1.7520 | 52.17 | 2 | 107.4 | 4.5 | 49.8 | 6.2 |
| −1 3 4 | 1.7244 | 53.07 | 2 | 128.3 | 6.2 | 52.1 | 6.6 |
| 4 2 −2 | 1.7005 | 53.87 | 2 | 147.6 | 7.9 | 66.8 | 10.7 |
| 1 −3 4 | 1.6967 | 54.00 | 2 | 64.8 | 1.5 | 59.7 | 8.5 |
| 2 −4 2 | 1.6846 | 54.42 | 2 | 191.4 | 12.9 | 94.3 | 20.9 |
| −1 4 3 | 1.6829 | 54.48 | 2 | 111.3 | 4.4 | 66.9 | 10.5 |
| −3 1 4 | 1.6794 | 54.60 | 2 | 90.3 | 2.9 | 49.4 | 5.7 |
| 4 −1 3 | 1.6629 | 55.19 | 2 | 25.6 | 0.2 | 58.6 | 7.9 |
| 1 5 0 | 1.6485 | 55.72 | 2 | 24.4 | 0.2 | 62.8 | 8.9 |
| 0 5 −1 | 1.6317 | 56.34 | 2 | 115.8 | 4.4 | 64.2 | 9.2 |
| 1 −2 5 | 1.6215 | 56.73 | 2 | 73.4 | 1.7 | 51.3 | 5.8 |
| −2 1 5 | 1.6137 | 57.02 | 2 | 62.0 | 1.2 | 53.1 | 6.1 |
| 5 0 −1 | 1.5949 | 57.76 | 2 | 98.6 | 3.0 | 76.9 | 12.6 |
| −3 4 1 | 1.5931 | 57.83 | 2 | 182.9 | 10.3 | 129.4 | 35.7 |
| −4 3 1 | 1.5803 | 58.34 | 2 | 141.3 | 6.0 | 85.0 | 15.2 |
| 0 4 4 | 1.5590 | 59.22 | 2 | 88.0 | 2.3 | 91.5 | 17.2 |
| 3 3 4 | 1.5309 | 60.42 | 2 | 125.0 | 4.4 | 55.5 | 6.1 |
| 0 4 −4 | 1.5156 | 61.09 | 2 | 147.8 | 5.9 | 91.9 | 16.6 |
| 0 3 −5 | 1.5033 | 61.65 | 2 | 127.7 | 4.3 | 59.1 | 6.8 |
| 4 3 3 | 1.4977 | 61.91 | 2 | 149.0 | 5.9 | 95.3 | 17.5 |
| 2 −5 1 | 1.4942 | 62.06 | 2 | 85.4 | 1.9 | 60.4 | 7.0 |
| 4 0 −4 | 1.4941 | 62.07 | 2 | 76.3 | 1.5 | 58.5 | 6.6 |
| 4 4 0 | 1.4917 | 62.18 | 2 | 104.5 | 2.9 | 70.6 | 9.5 |
| 3 0 −5 | 1.4903 | 62.25 | 2 | 127.6 | 4.2 | 74.9 | 10.7 |
| −1 1 6 | 1.4648 | 63.45 | 2 | 95.6 | 2.3 | 75.6 | 10.6 |
| 3 −3 4 | 1.4597 | 63.70 | 2 | 70.3 | 1.2 | 56.0 | 5.8 |
| 3 5 0 | 1.4512 | 64.12 | 2 | 88.8 | 1.9 | 56.5 | 5.8 |
| 2 0 6 | 1.4366 | 64.85 | 2 | 44.4 | 0.5 | 53.0 | 5.1 |
| 4 4 −2 | 1.3996 | 66.79 | 2 | 55.3 | 0.7 | 72.7 | 9.1 |
| 5 2 3 | 1.3976 | 66.89 | 2 | 126.5 | 3.6 | 72.9 | 9.2 |
| 1 4 5 | 1.3836 | 67.66 | 2 | 104.9 | 2.4 | 57.6 | 5.6 |
| 4 1 5 | 1.3724 | 68.29 | 2 | 107.2 | 2.5 | 59.3 | 5.9 |
| 2 5 −3 | 1.3719 | 68.31 | 2 | 155.8 | 5.2 | 93.4 | 14.6 |
| −2 5 3 | 1.3654 | 68.69 | 2 | 170.0 | 6.1 | 83.4 | 11.5 |
| 6 0 0 | 1.3576 | 69.14 | 2 | 55.8 | 0.6 | 55.5 | 5.1 |
| 1 5 4 | 1.3573 | 69.15 | 2 | 100.0 | 2.1 | 75.7 | 9.4 |
| 4 −1 5 | 1.3491 | 69.63 | 2 | 96.3 | 1.9 | 56.1 | 5.1 |

### Limits

As a test, six supercells were drawn from the harmonic phonons' own distribution of displacements, with zero-point motion. This is the rms force that the harmonic constants miss in them, as a share of the whole, at the first of 100, 300 and 600 K where it passes 40%. The test's supercell is smaller than the phonons', and has harmonic constants of its own. A large share need not shift an element's mean frequency much.

| T (K) | All atoms of S3 | Be | O | V | Cu | I |
| --- | --- | --- | --- | --- | --- | --- |
| 300 | 26% | 31% | 25% | 22% | 41% | 76% |

Texture, absorption, anomalous scattering and diffuse scattering are left out. The neutron pattern is the nuclei's alone, with no magnetic lines. For I in S3 76% of the rms force isn't harmonic at 300 K, so that element's motion is rough from there. No separate long-range electric term is added to the phonons, so the splitting of longitudinal from transverse optical modes is missing at Γ and rough near it.

## Local structure and the atoms' vibrations of polymorph S3

The phonons here are calculated in the learned interatomic potential that was used for the structure search.

Total scattering and X-ray absorption fine structure see distances between atoms, blurred by vibration. Neighbours tend to move together, so the blur is less than their separate motions would give. For two atoms joined by the unit vector d, the mean square relative displacement is σ² = d·U₁·d + d·U₂·d − 2⟨(d·u₁)(d·u₂)⟩, where U is an atom's own mean square displacement and the last term is summed over all the phonons with their phases.

### Polymorph S3

The phonons are the learned potential's, from a supercell of 2772 atoms and a mesh of 8×8×6 wave vectors. Distances are those of its static structure, with no thermal expansion.

#### Near contacts

Each row is a set of contacts that symmetry makes equal, in the first shell of its two elements. Two elements are listed if their shortest distance is within 1.25 times the larger of their nearest-neighbour distances. A shell ends at the widest gap in their distances that begins within 1.35 times the shortest. σ² is in Å². The last column is the share of the two atoms' separate motion at 300 K that their moving together removes.

| Pair | Length (Å) | In the primitive cell | σ² at 20 K | σ² at 100 K | σ² at 200 K | σ² at 300 K | σ² at 450 K | σ² at 600 K | Correlation |
| --- | --- | --- | --- | --- | --- | --- | --- | --- | --- |
| Be–O | 1.560 | 1 | 0.0035 | 0.0035 | 0.0035 | 0.0037 | 0.0042 | 0.0048 | 78% |
| Be–O | 1.572 | 1 | 0.0036 | 0.0037 | 0.0037 | 0.0039 | 0.0045 | 0.0052 | 82% |
| Be–O | 1.573 | 1 | 0.0036 | 0.0036 | 0.0037 | 0.0039 | 0.0044 | 0.0051 | 76% |
| Be–O | 1.583 | 1 | 0.0035 | 0.0035 | 0.0036 | 0.0038 | 0.0043 | 0.0050 | 74% |
| Be–O | 1.601 | 1 | 0.0039 | 0.0039 | 0.0040 | 0.0042 | 0.0049 | 0.0057 | 76% |
| Be–O | 1.601 | 1 | 0.0039 | 0.0039 | 0.0040 | 0.0042 | 0.0049 | 0.0057 | 76% |
| Be–O | 1.606 | 1 | 0.0040 | 0.0040 | 0.0041 | 0.0044 | 0.0051 | 0.0060 | 75% |
| Be–O | 1.608 | 1 | 0.0039 | 0.0039 | 0.0040 | 0.0043 | 0.0050 | 0.0059 | 74% |
| Be–O | 1.610 | 1 | 0.0040 | 0.0040 | 0.0041 | 0.0044 | 0.0051 | 0.0060 | 72% |
| Be–O | 1.611 | 1 | 0.0040 | 0.0040 | 0.0041 | 0.0043 | 0.0050 | 0.0059 | 72% |
| Be–O | 1.612 | 1 | 0.0040 | 0.0040 | 0.0041 | 0.0044 | 0.0050 | 0.0059 | 73% |
| Be–O | 1.613 | 1 | 0.0040 | 0.0041 | 0.0042 | 0.0045 | 0.0052 | 0.0062 | 76% |
| Be–O | 1.615 | 1 | 0.0040 | 0.0040 | 0.0041 | 0.0044 | 0.0051 | 0.0060 | 71% |
| Be–O | 1.620 | 1 | 0.0041 | 0.0041 | 0.0042 | 0.0045 | 0.0053 | 0.0062 | 73% |
| Be–O | 1.637 | 1 | 0.0043 | 0.0043 | 0.0045 | 0.0049 | 0.0059 | 0.0070 | 69% |
| Be–O | 1.639 | 1 | 0.0043 | 0.0044 | 0.0045 | 0.0049 | 0.0058 | 0.0069 | 69% |
| Be–O | 1.650 | 1 | 0.0044 | 0.0044 | 0.0047 | 0.0051 | 0.0062 | 0.0075 | 69% |
| Be–O | 1.651 | 1 | 0.0045 | 0.0045 | 0.0047 | 0.0052 | 0.0062 | 0.0075 | 70% |
| Be–O | 1.653 | 1 | 0.0045 | 0.0046 | 0.0048 | 0.0052 | 0.0063 | 0.0075 | 71% |
| Be–O | 1.655 | 1 | 0.0046 | 0.0047 | 0.0049 | 0.0054 | 0.0066 | 0.0079 | 68% |
| Be–O | 1.662 | 1 | 0.0047 | 0.0047 | 0.0050 | 0.0055 | 0.0067 | 0.0081 | 73% |
| Be–O | 1.685 | 1 | 0.0050 | 0.0051 | 0.0054 | 0.0061 | 0.0076 | 0.0093 | 66% |
| Be–O | 1.689 | 1 | 0.0050 | 0.0051 | 0.0054 | 0.0060 | 0.0074 | 0.0090 | 63% |
| Be–O | 1.699 | 1 | 0.0055 | 0.0055 | 0.0059 | 0.0067 | 0.0084 | 0.0104 | 66% |
| V–O | 1.650 | 1 | 0.0014 | 0.0014 | 0.0014 | 0.0015 | 0.0016 | 0.0018 | 90% |
| V–O | 1.658 | 1 | 0.0015 | 0.0015 | 0.0015 | 0.0016 | 0.0017 | 0.0019 | 91% |
| V–O | 1.659 | 1 | 0.0015 | 0.0015 | 0.0015 | 0.0016 | 0.0017 | 0.0019 | 90% |
| V–O | 1.660 | 1 | 0.0015 | 0.0015 | 0.0015 | 0.0016 | 0.0017 | 0.0019 | 89% |
| V–O | 1.662 | 1 | 0.0015 | 0.0015 | 0.0015 | 0.0016 | 0.0017 | 0.0020 | 89% |
| V–O | 1.663 | 1 | 0.0015 | 0.0015 | 0.0015 | 0.0016 | 0.0017 | 0.0020 | 92% |
| V–O | 1.663 | 1 | 0.0015 | 0.0015 | 0.0015 | 0.0016 | 0.0017 | 0.0020 | 89% |
| V–O | 1.669 | 1 | 0.0015 | 0.0015 | 0.0015 | 0.0016 | 0.0018 | 0.0020 | 89% |
| V–O | 1.676 | 1 | 0.0015 | 0.0015 | 0.0016 | 0.0016 | 0.0018 | 0.0020 | 89% |
| V–O | 1.677 | 1 | 0.0015 | 0.0015 | 0.0015 | 0.0016 | 0.0018 | 0.0020 | 88% |
| V–O | 1.689 | 1 | 0.0016 | 0.0016 | 0.0016 | 0.0017 | 0.0018 | 0.0021 | 91% |
| V–O | 1.722 | 1 | 0.0017 | 0.0017 | 0.0017 | 0.0018 | 0.0021 | 0.0024 | 87% |
| V–O | 1.723 | 1 | 0.0017 | 0.0017 | 0.0018 | 0.0019 | 0.0022 | 0.0025 | 84% |
| V–O | 1.728 | 1 | 0.0018 | 0.0018 | 0.0019 | 0.0020 | 0.0023 | 0.0027 | 86% |
| V–O | 1.730 | 1 | 0.0018 | 0.0018 | 0.0019 | 0.0020 | 0.0023 | 0.0027 | 86% |
| V–O | 1.747 | 1 | 0.0018 | 0.0019 | 0.0020 | 0.0021 | 0.0025 | 0.0030 | 86% |
| V–O | 1.747 | 1 | 0.0018 | 0.0018 | 0.0019 | 0.0020 | 0.0023 | 0.0027 | 87% |
| V–O | 1.750 | 1 | 0.0018 | 0.0018 | 0.0018 | 0.0019 | 0.0022 | 0.0026 | 88% |
| V–O | 1.762 | 1 | 0.0018 | 0.0018 | 0.0019 | 0.0020 | 0.0023 | 0.0027 | 85% |
| V–O | 1.768 | 1 | 0.0018 | 0.0018 | 0.0019 | 0.0020 | 0.0023 | 0.0027 | 85% |
| V–O | 1.772 | 1 | 0.0018 | 0.0018 | 0.0019 | 0.0020 | 0.0024 | 0.0028 | 84% |
| V–O | 1.779 | 1 | 0.0019 | 0.0019 | 0.0019 | 0.0021 | 0.0024 | 0.0029 | 85% |
| V–O | 1.785 | 1 | 0.0019 | 0.0019 | 0.0020 | 0.0021 | 0.0025 | 0.0029 | 86% |
| V–O | 1.790 | 1 | 0.0019 | 0.0019 | 0.0020 | 0.0021 | 0.0025 | 0.0030 | 87% |
| Cu–O | 1.864 | 1 | 0.0024 | 0.0025 | 0.0027 | 0.0031 | 0.0039 | 0.0048 | 81% |
| Cu–O | 1.871 | 1 | 0.0025 | 0.0025 | 0.0028 | 0.0032 | 0.0041 | 0.0051 | 81% |
| Cu–O | 1.909 | 1 | 0.0026 | 0.0027 | 0.0030 | 0.0035 | 0.0045 | 0.0056 | 77% |
| Cu–O | 1.923 | 1 | 0.0027 | 0.0028 | 0.0032 | 0.0038 | 0.0050 | 0.0062 | 72% |
| Cu–O | 1.935 | 1 | 0.0029 | 0.0030 | 0.0035 | 0.0043 | 0.0057 | 0.0072 | 76% |
| Cu–O | 1.941 | 1 | 0.0028 | 0.0029 | 0.0033 | 0.0040 | 0.0053 | 0.0067 | 72% |
| Cu–O | 1.949 | 1 | 0.0029 | 0.0030 | 0.0035 | 0.0042 | 0.0056 | 0.0071 | 69% |
| Cu–O | 1.953 | 1 | 0.0030 | 0.0032 | 0.0038 | 0.0048 | 0.0064 | 0.0082 | 65% |
| Cu–O | 1.962 | 1 | 0.0031 | 0.0032 | 0.0038 | 0.0046 | 0.0061 | 0.0078 | 70% |
| Cu–O | 1.963 | 1 | 0.0032 | 0.0034 | 0.0041 | 0.0051 | 0.0068 | 0.0087 | 74% |
| Cu–O | 2.006 | 1 | 0.0037 | 0.0042 | 0.0055 | 0.0072 | 0.0100 | 0.0130 | 61% |
| Cu–O | 2.042 | 1 | 0.0043 | 0.0049 | 0.0068 | 0.0091 | 0.0128 | 0.0167 | 55% |
| Cu–O | 2.110 | 1 | 0.0048 | 0.0057 | 0.0082 | 0.0112 | 0.0160 | 0.0210 | 47% |
| Cu–I | 2.553 | 1 | 0.0021 | 0.0027 | 0.0042 | 0.0059 | 0.0086 | 0.0113 | 74% |
| Cu–I | 2.587 | 1 | 0.0025 | 0.0033 | 0.0054 | 0.0077 | 0.0112 | 0.0148 | 90% |
| Cu–I | 2.968 | 1 | 0.0052 | 0.0107 | 0.0201 | 0.0298 | 0.0444 | 0.0590 | 37% |
| Cu–I | 3.170 | 1 | 0.0104 | 0.0360 | 0.0707 | 0.1057 | 0.1583 | 0.2109 | −36% |
| Cu–I | 3.316 | 1 | 0.0073 | 0.0195 | 0.0377 | 0.0561 | 0.0839 | 0.1118 | 13% |

Where a shell is narrow, a measurement sees its thermal σ² and the static variance of its lengths added together. By kind, and split at any gap of over 0.2 Å, these are:

| Pair | Contacts in the primitive cell | Mean length (Å) | Static variance (Å²) | Thermal σ² at 20 K (Å²) | At 300 K | Range of lengths (Å) | Range of σ² at 300 K |
| --- | --- | --- | --- | --- | --- | --- | --- |
| Be–O | 24 | 1.625 | 0.0013 | 0.0042 | 0.0048 | 1.560 to 1.699 | 0.0037 to 0.0067 |
| V–O | 24 | 1.714 | 0.0023 | 0.0017 | 0.0018 | 1.650 to 1.790 | 0.0015 to 0.0021 |
| Cu–O | 13 | 1.956 | 0.0041 | 0.0031 | 0.0052 | 1.864 to 2.110 | 0.0031 to 0.0112 |
| Cu–I from 2.55 Å | 2 | 2.570 | 0.0003 | 0.0023 | 0.0068 | 2.553 to 2.587 | 0.0059 to 0.0077 |
| Cu–I from 2.97 Å | 1 | 2.968 | 0.0000 | 0.0052 | 0.0298 | 2.968 to 2.968 | 0.0298 to 0.0298 |
| Cu–I from 3.17 Å | 2 | 3.243 | 0.0053 | 0.0089 | 0.0809 | 3.170 to 3.316 | 0.0561 to 0.1057 |

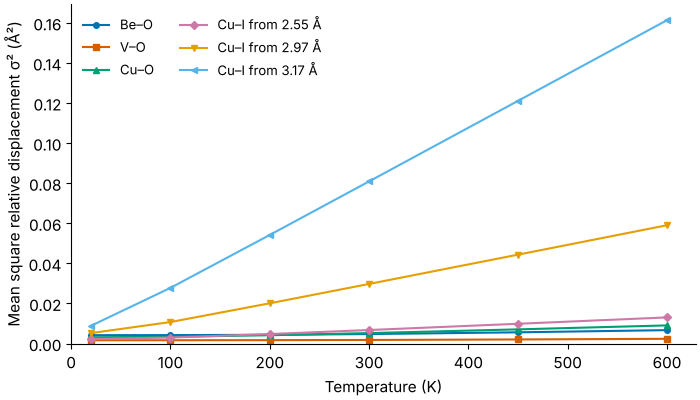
The mean σ² of each kind of near contact in S3. A stiff bond has a small value that rises slowly.

#### Pair distribution

Every pair within 13.5 Å adds a Gaussian of variance σ² at its distance. With ρᵢⱼ(r) the pairs of two elements per Å and per atom, each counted from both of its atoms, ρ the atoms per Å³ and w an element's weight, G(r) = Σ wᵢ·wⱼ·ρᵢⱼ(r)/(⟨w⟩²·r) − 4πr·ρ. Here ρ = 1/14.814. For X-rays w is taken as the atomic number, and for neutrons it is the natural element's scattering length in pymatgen's table. That length is negative for V, whose pairs with the other elements give negative peaks. At 300 K, in 1/Å²:

| r (Å) | X-rays | neutrons |
| --- | --- | --- |
| 1.20 | −1.02 | −1.02 |
| 1.30 | −1.10 | −1.10 |
| 1.40 | −1.18 | −1.13 |
| 1.50 | −1.09 | 0.42 |
| 1.60 | 0.13 | 4.24 |
| 1.70 | 2.60 | 1.45 |
| 1.80 | 0.68 | −0.68 |
| 1.90 | 0.15 | 0.59 |
| 2.00 | −0.42 | −0.08 |
| 2.10 | −1.41 | −1.32 |
| 2.20 | −1.75 | −1.73 |
| 2.30 | −1.90 | −1.87 |
| 2.40 | −1.68 | −1.52 |
| 2.50 | −0.49 | −0.33 |
| 2.60 | 0.87 | 1.50 |
| 2.70 | 0.35 | 2.52 |
| 2.80 | −0.49 | 2.21 |
| 2.90 | −0.66 | 0.24 |
| 3.00 | −0.59 | −1.30 |
| 3.10 | −0.80 | −1.84 |
| 3.20 | −0.42 | −1.84 |
| 3.30 | 0.35 | −1.53 |
| 3.40 | 0.52 | −1.10 |
| 3.50 | 0.25 | −0.52 |
| 3.60 | 0.17 | 0.06 |
| 3.70 | 0.35 | 0.54 |
| 3.80 | 0.50 | 0.80 |
| 3.90 | 0.27 | 0.57 |
| 4.00 | −0.02 | 0.08 |
| 4.10 | 0.24 | −0.15 |
| 4.20 | 0.78 | 0.23 |
| 4.30 | 0.96 | 0.69 |
| 4.40 | 0.54 | 0.43 |
| 4.50 | 0.21 | −0.24 |
| 4.60 | 0.24 | −0.68 |
| 4.70 | −0.01 | −0.88 |
| 4.80 | −0.21 | −0.75 |
| 4.90 | −0.05 | −0.12 |
| 5.00 | −0.03 | 0.78 |
| 5.10 | 0.12 | 1.43 |
| 5.20 | 0.48 | 1.53 |
| 5.30 | 0.25 | 1.15 |
| 5.40 | −0.11 | 0.49 |
| 5.50 | −0.14 | −0.14 |
| 5.60 | 0.07 | −0.51 |
| 5.70 | 0.12 | −0.70 |
| 5.80 | −0.22 | −0.93 |
| 5.90 | −0.55 | −0.97 |
| 6.00 | −0.50 | −0.63 |
| 6.10 | −0.25 | −0.25 |
| 6.20 | −0.26 | −0.13 |
| 6.30 | −0.56 | −0.23 |
| 6.40 | −0.87 | −0.39 |
| 6.50 | −1.17 | −0.58 |
| 6.60 | −1.27 | −0.72 |
| 6.70 | −1.01 | −0.78 |
| 6.80 | −0.61 | −0.73 |
| 6.90 | −0.43 | −0.69 |
| 7.00 | −0.42 | −0.72 |
| 7.10 | −0.24 | −0.56 |
| 7.20 | 0.33 | 0.00 |
| 7.30 | 0.94 | 0.80 |
| 7.40 | 1.10 | 1.40 |
| 7.50 | 0.83 | 1.63 |
| 7.60 | 0.51 | 1.54 |
| 7.70 | 0.19 | 1.15 |
| 7.80 | −0.33 | 0.55 |
| 7.90 | −0.51 | 0.12 |
| 8.00 | 0.18 | 0.28 |

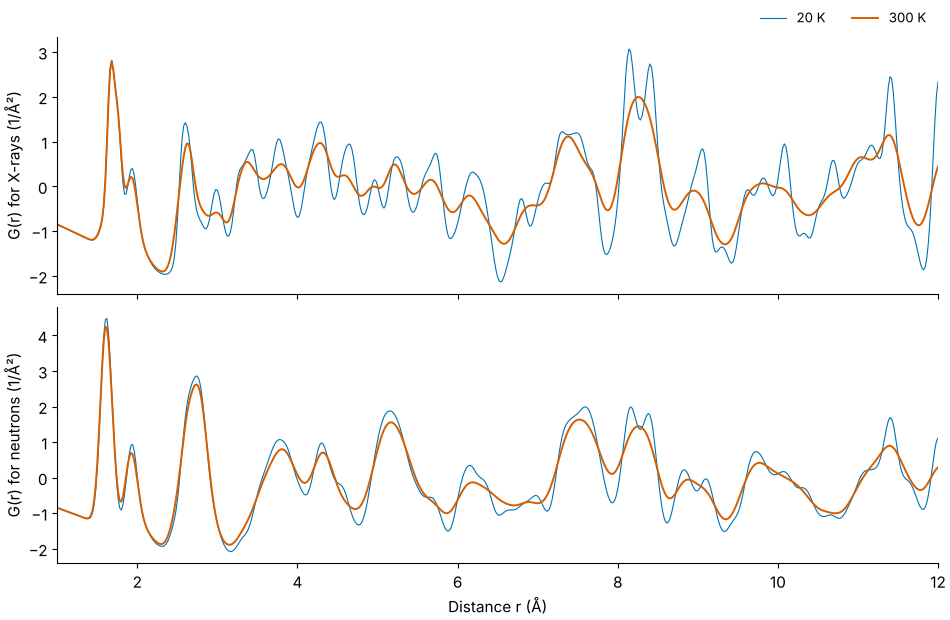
The reduced pair distribution function of S3 at 20 and 300 K, weighted for X-rays and for neutrons. The peaks' widths come from harmonic vibration alone, with no instrument's blur.

#### Kinetic energies and isotopes

An atom's kinetic energy K is half of its share of every mode's energy, and its mean force constant is its mass times its mean square angular frequency. K exceeds the classical 3kT/2 by an amount that, when hot, goes as the force constant over the mass, so among one element's sites the stiffest draws the heavy isotopes most. Modes too soft to count elsewhere are given their classical energy here. For a nominal isotope one unit heavier than the element's mean mass m, whether or not it has one, ln β = (K/kT − 3/2)/(m + 1), to first order in the mass. For the first site below at 300 K that is (65.863/25.852 − 1.5)/(9.01 + 1) = 104.64×10⁻³. Between two phases at equilibrium the difference of their 1000 ln β is the vibrational part of the fractionation, per thousand. In the heaviest elements the nucleus's size matters more.

| Element | Atoms | Nearest neighbour (Å) | K at 20 K (meV) | K at 300 K | K at 600 K | Force constant (N/m) | 1000 ln β at 300 K | At 600 K |
| --- | --- | --- | --- | --- | --- | --- | --- | --- |
| Be | 1 | 1.610 | 58.626 | 65.863 | 92.811 | 229 | 104.64 | 29.47 |
| Be | 1 | 1.601 | 58.028 | 65.569 | 92.658 | 226 | 103.51 | 29.17 |
| Be | 1 | 1.572 | 58.642 | 66.281 | 93.200 | 236 | 106.26 | 30.22 |
| Be | 1 | 1.612 | 58.551 | 65.705 | 92.687 | 226 | 104.03 | 29.23 |
| Be | 1 | 1.560 | 58.550 | 66.002 | 92.967 | 232 | 105.18 | 29.77 |
| Be | 1 | 1.573 | 57.330 | 65.127 | 92.438 | 223 | 101.80 | 28.75 |
| O | 1 | 1.685 | 41.522 | 55.514 | 86.974 | 251 | 38.08 | 10.72 |
| O | 1 | 1.601 | 43.590 | 58.129 | 88.859 | 307 | 44.03 | 12.86 |
| O | 1 | 1.651 | 43.202 | 56.482 | 87.538 | 266 | 40.29 | 11.36 |
| O | 1 | 1.606 | 42.830 | 57.521 | 88.463 | 296 | 42.65 | 12.41 |
| O | 1 | 1.662 | 43.427 | 56.871 | 87.791 | 273 | 41.17 | 11.65 |
| O | 1 | 1.615 | 44.635 | 57.795 | 88.334 | 288 | 43.27 | 12.26 |
| O | 1 | 1.650 | 40.919 | 56.848 | 88.168 | 289 | 41.12 | 12.07 |
| O | 1 | 1.608 | 41.094 | 57.562 | 88.746 | 307 | 42.74 | 12.73 |
| O | 1 | 1.620 | 44.780 | 57.290 | 87.946 | 276 | 42.12 | 11.82 |
| O | 1 | 1.639 | 44.138 | 57.151 | 87.903 | 276 | 41.81 | 11.77 |
| O | 1 | 1.655 | 42.033 | 55.580 | 86.998 | 251 | 38.23 | 10.74 |
| O | 1 | 1.583 | 44.533 | 57.595 | 88.232 | 286 | 42.82 | 12.15 |
| O | 1 | 1.699 | 42.499 | 56.051 | 87.300 | 260 | 39.31 | 11.09 |
| O | 1 | 1.572 | 42.305 | 57.485 | 88.445 | 295 | 42.57 | 12.39 |
| O | 1 | 1.613 | 42.615 | 57.677 | 88.582 | 299 | 43.00 | 12.55 |
| O | 1 | 1.610 | 43.416 | 57.909 | 88.684 | 302 | 43.53 | 12.66 |
| O | 1 | 1.637 | 40.704 | 56.316 | 87.781 | 277 | 39.91 | 11.63 |
| O | 1 | 1.560 | 41.056 | 57.378 | 88.596 | 303 | 42.33 | 12.56 |
| O | 1 | 1.612 | 43.894 | 56.959 | 87.785 | 272 | 41.37 | 11.64 |
| O | 1 | 1.689 | 42.972 | 56.611 | 87.668 | 270 | 40.58 | 11.51 |
| O | 1 | 1.611 | 46.036 | 58.171 | 88.433 | 289 | 44.13 | 12.38 |
| O | 1 | 1.601 | 42.887 | 57.653 | 88.555 | 298 | 42.95 | 12.51 |
| O | 1 | 1.573 | 42.417 | 57.613 | 88.574 | 300 | 42.86 | 12.54 |
| O | 1 | 1.653 | 46.030 | 58.104 | 88.393 | 288 | 43.98 | 12.33 |
| V | 1 | 1.676 | 39.432 | 55.640 | 87.287 | 836 | 12.56 | 3.62 |
| V | 1 | 1.669 | 38.963 | 54.816 | 86.705 | 781 | 11.94 | 3.41 |
| V | 1 | 1.662 | 38.730 | 55.049 | 86.916 | 803 | 12.12 | 3.49 |
| V | 1 | 1.650 | 39.121 | 55.430 | 87.180 | 828 | 12.40 | 3.58 |
| V | 1 | 1.660 | 38.930 | 54.982 | 86.820 | 792 | 12.07 | 3.45 |
| V | 1 | 1.658 | 39.102 | 55.281 | 87.040 | 813 | 12.29 | 3.53 |
| Cu | 1 | 1.923 | 16.384 | 41.736 | 79.083 | 156 | 1.77 | 0.46 |
| Cu | 1 | 1.909 | 18.939 | 42.991 | 79.760 | 226 | 2.52 | 0.66 |
| Cu | 1 | 1.864 | 16.013 | 42.086 | 79.299 | 179 | 1.98 | 0.52 |
| Cu | 1 | 1.935 | 16.723 | 42.159 | 79.314 | 180 | 2.03 | 0.53 |
| I | 1 | 2.553 | 6.615 | 39.287 | 77.813 | 52 | 0.15 | 0.04 |
| I | 1 | 2.587 | 6.781 | 39.285 | 77.811 | 52 | 0.15 | 0.04 |

### Limits

As a test, six supercells were drawn from the harmonic phonons' own distribution of displacements, with zero-point motion. This is the rms force that the harmonic constants miss in them, as a share of the whole, at the first of 100, 300 and 600 K where it passes 40%. The test's supercell is smaller than the phonons', and has harmonic constants of its own. A large share need not shift an element's mean frequency much.

| T (K) | All atoms of S3 | Be | O | V | Cu | I |
| --- | --- | --- | --- | --- | --- | --- |
| 300 | 26% | 31% | 25% | 22% | 41% | 76% |

The motion is harmonic, so the peaks are symmetric. These values have no error bar of their own. The potential has no spins, so magnetic order, its heat capacity and its coupling to the lattice are left out. For I in S3 76% of the rms force isn't harmonic at 300 K, so that element's motion is rough from there. No separate long-range electric term is added to the phonons, so the splitting of longitudinal from transverse optical modes is missing at Γ and rough near it.

## Optical properties of Be3V3Cu2IO12 in polymorph S3

It is one ordered structure, in space group P1.

#### Set-up

The cell has 42 atoms, and these vectors in Å, which fix the axes x, y and z and all fractional coordinates: a₁ = (8.1127, 0.0220, -0.0008); a₂ = (0.4374, 8.3391, 0.0039); a₃ = (0.3370, 0.2410, 9.0837). The ground state is that of r²SCAN+rVV10 in VASP, at 600 eV on a 2×2×2 mesh, with 324 valence electrons. A Hubbard U − J of 3.4 eV on the d shell of Cu is added, as calculated in VASP for this composition, chosen within the range tried to match HSE06's moment, and the structure is kept as it was relaxed, without a U and with the relaxation's own spins. The spins are in the lowest collinear order that was found for a cell of 42 atoms, with opposed sublattices.

```
       N       E                     dE             d eps       ncg     rms          rms(c)
DAV:   1     0.996889502244E+04    0.99689E+04   -0.14569E+05  7160   0.247E+03
DAV:   2     0.232858152881E+04   -0.76403E+04   -0.71962E+04  8160   0.117E+03
DAV:   3     0.118688951519E+03   -0.22099E+04   -0.20487E+04 12016   0.832E+02
DAV:   4    -0.494377439197E+03   -0.61307E+03   -0.56070E+03 13020   0.570E+02
DAV:   5    -0.628292595381E+03   -0.13392E+03   -0.12925E+03 13056   0.342E+02
DAV:   6    -0.648590233450E+03   -0.20298E+02   -0.20040E+02 13056   0.138E+02    0.678E+01
DAV:   7    -0.447249677060E+03    0.20134E+03   -0.12355E+02 11760   0.171E+02    0.382E+01
DAV:   8    -0.448909020763E+03   -0.16593E+01   -0.18744E+02 12672   0.129E+02    0.468E+01
DAV:   9    -0.437368204370E+03    0.11541E+02   -0.40645E+01 12384   0.924E+01    0.313E+01
DAV:  10    -0.437179606072E+03    0.18860E+00   -0.49606E+00 12688   0.175E+01    0.302E+01
DAV:  11    -0.437539449190E+03   -0.35984E+00   -0.79850E-01 12672   0.109E+01    0.325E+01
DAV:  12    -0.437043096565E+03    0.49635E+00   -0.14827E+00 12584   0.115E+01    0.261E+01
DAV:  13    -0.441901294810E+03   -0.48582E+01   -0.36294E+01 12496   0.488E+01    0.322E+01
DAV:  14    -0.437217269449E+03    0.46840E+01   -0.13492E+01 12328   0.273E+01    0.198E+01
DAV:  15    -0.436833548097E+03    0.38372E+00   -0.18842E+00 12888   0.147E+01    0.156E+01
DAV:  16    -0.436710186323E+03    0.12336E+00   -0.54450E-01 12616   0.727E+00    0.124E+01
DAV:  17    -0.436598430786E+03    0.11176E+00   -0.22986E-01 12472   0.441E+00    0.103E+01
DAV:  18    -0.436347424846E+03    0.25101E+00   -0.46691E-01 12168   0.510E+00    0.575E+00
DAV:  19    -0.436179416204E+03    0.16801E+00   -0.10458E+00 12552   0.708E+00    0.643E-01
DAV:  20    -0.436189012926E+03   -0.95967E-02   -0.80374E-02 12224   0.388E+00    0.757E-01
DAV:  21    -0.436188965946E+03    0.46979E-04   -0.11577E-02 12136   0.120E+00    0.504E-01
DAV:  22    -0.436188854491E+03    0.11146E-03   -0.14211E-03 12328   0.323E-01    0.480E-01
DAV:  23    -0.436189045770E+03   -0.19128E-03   -0.26832E-04 10376   0.181E-01    0.458E-01
DAV:  24    -0.436189417734E+03   -0.37196E-03   -0.37644E-03 12072   0.124E+00    0.339E-01
DAV:  25    -0.436189175963E+03    0.24177E-03   -0.39162E-03 12496   0.577E-01    0.166E-01
DAV:  26    -0.436189179622E+03   -0.36589E-05   -0.40377E-04 10192   0.365E-01    0.149E-01
DAV:  27    -0.436189042937E+03    0.13668E-03   -0.48040E-04 11608   0.303E-01    0.960E-02
DAV:  28    -0.436189035049E+03    0.78886E-05   -0.12411E-04  9616   0.157E-01
   1 F= -.43618904E+03 E0= -.43618904E+03  d E =-.191273E-93  mag=     2.0000
```

Its density was then held while many empty bands were found on other meshes. ε₂ is the sum of the squared dipoles of all the vertical transitions at each energy, broadened by Gaussians of 0.1 eV, since tetrahedra need too much memory in so large a cell. This treats electrons and holes as independent, so it has no excitons, no local fields and no transitions that need a phonon. These are the optical run's main settings.

```
ENCUT = 600
NBANDS = 343
ISMEAR = 0
SIGMA = 0.1
ISPIN = 2
LDAU = True
LDAUL = -1 -1 -1 2 -1
LDAUU = 0.0 0.0 0.0 3.4 0.0
METAGGA = R2SCAN
LUSE_VDW = True
BPARAM = 11.95
CPARAM = 0.0093
ICHARG = 11
LOPTICS = True
OMEGAMAX = 120
NEDOS = 12001
CSHIFT = 1e-06
```

#### Convergence

On the 2×2×1 mesh VASP's real part begins with the static tensor:

```
  frequency dependent      REAL DIELECTRIC FUNCTION (independent particle, no local field effects) density-density
     E(ev)        X           Y           Z
    0.000000    4.388232    4.121793    4.455264
```

On the 3×3×2 mesh VASP's real part begins with the static tensor:

```
  frequency dependent      REAL DIELECTRIC FUNCTION (independent particle, no local field effects) density-density
     E(ev)        X           Y           Z
    0.000000    4.392193    4.136991    4.425752
```

| Mesh | Distinct points | Bands | Complete to (eV) | Least direct gap (eV) | ε₁(0) along x | Along y | Along z | Mean |
| --- | --- | --- | --- | --- | --- | --- | --- | --- |
| 2×2×1 | 4 | 344 | 23.99 | 1.021 | 4.387 | 4.121 | 4.455 | 4.321 |
| 3×3×2 | 10 | 352 | 24.75 | 1.011 | 4.391 | 4.136 | 4.425 | 4.317 |

A run is complete up to its top band's lowest level, measured from the valence top. VASP rounds the number of bands up to suit its processors, so two meshes can have unlike numbers. The finer mesh is the one used from here on. As a check, the static limit was also summed directly from the dipoles at the mesh's points, as ε = 1 + (8π e²/V) Σ w r²/ΔE, where r² is the squared dipole as a mean over x, y and z, with e² = 14.400 eV Å, V = 614.45 Å³ and w each point's weight with its spins. That gives 4.317, against 4.318 from VASP. Up to 21 eV, where both runs are complete, this sum is 4.196 on the coarser mesh and 4.184 on the finer. The table shows how this sum and the oscillator strengths build up with the transitions' energy.

| Up to (eV) | ε₁(0) so far | Electrons' worth of strength |
| --- | --- | --- |
| 2 | 1.183 | 0.26 |
| 3 | 1.380 | 0.86 |
| 4 | 1.622 | 2.21 |
| 5 | 2.052 | 6.10 |
| 6 | 2.466 | 11.77 |
| 7 | 2.859 | 19.12 |
| 8 | 3.173 | 26.98 |
| 9 | 3.438 | 35.48 |
| 10 | 3.624 | 42.92 |
| 12 | 3.808 | 52.59 |
| 14 | 3.922 | 61.18 |
| 16 | 4.015 | 70.42 |
| 18 | 4.093 | 80.47 |
| 20 | 4.156 | 90.56 |
| 22 | 4.212 | 101.53 |
| 24 | 4.250 | 110.43 |
| 26 | 4.275 | 117.35 |
| 28 | 4.289 | 121.98 |
| 30 | 4.295 | 124.03 |
| all | 4.317 | 144.34 |

A complete set of bands would give about the cell's 324 electrons, so 180 are missing, all in transitions above 24.75 eV. One electron's strength at the energy ΔE adds (4π e² ħ²/mV)/ΔE² = 2.24 eV²/ΔE² to the static permittivity. So the permittivity here is too low, by at most 180 × 2.24/24.75² = 0.66, and by less as far as those transitions lie higher.

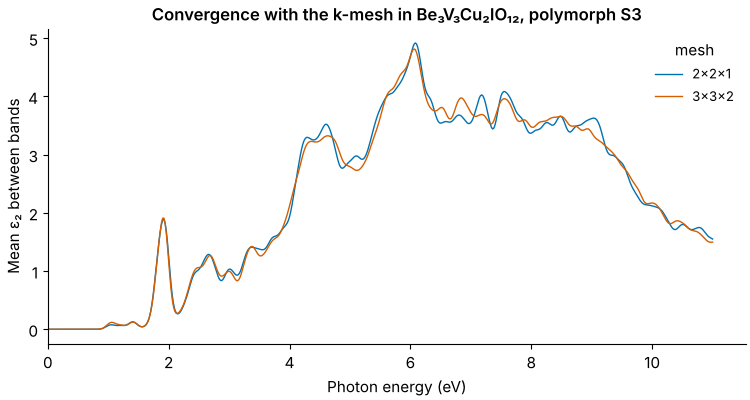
The mean ε₂ of transitions between bands on each k-mesh, as calculated, with no shift and no further smoothing.

#### The gap

The band edges were sought on the finer mesh and in a further run at the held density, at Γ and at the points where the band edges lay without a U. These are VASP's levels in eV round the gap, where the edges and the least direct gap lie.

```
 spin component 2
 k-point     2 :       0.3333    0.0000    0.0000
  band No.  band energies     occupation
    160       1.5020      1.00000
    161       1.7545      1.00000
    162       2.8118      0.00000
    163       2.9465      0.00000
 spin component 2
 k-point     8 :       0.0000    0.3333    0.5000
  band No.  band energies     occupation
    160       1.5243      1.00000
    161       1.7343      1.00000
    162       2.7522      0.00000
    163       2.9290      0.00000
 spin component 2
 k-point     1 :       0.0000    0.0000    0.5000
  band No.  band energies     occupation
    160       1.5202      1.00000
    161       1.7438      1.00000
    162       2.7545      0.00000
    163       2.9328      0.00000
```

So r²SCAN+rVV10+U has the valence top at (0.333, 0, 0), spin 2 and the conduction bottom at (0, 0.333, 0.5), spin 2, and its gap is 2.7522 − 1.7545 = 0.998 eV. The least direct gap is 1.011 eV, at (0, 0, 0.5), spin 2.

A semilocal functional tends to make gaps too narrow, so the levels were calculated again in the hybrid HSE06, with no U. A gap needs fewer k-points than a spectrum does. It was run at 500 eV on a 2×2×2 mesh, with the points where the band edges lay without a U added at no weight where the mesh lacks them. r²SCAN+U was run first with the same settings and no rVV10, to give the starting orbitals and a gap to compare with.

```
 spin component 1
 k-point     1 :       0.0000    0.0000    0.0000
  band No.  band energies     occupation
    162       1.3817      1.00000
    163       1.6919      1.00000
    164       3.0713      0.00000
    165       3.7069      0.00000
 k-point     2 :       0.5000    0.0000    0.0000
  band No.  band energies     occupation
    162       1.3469      1.00000
    163       1.7017      1.00000
    164       3.0821      0.00000
    165       3.7205      0.00000
 k-point     3 :       0.0000    0.5000    0.0000
  band No.  band energies     occupation
    162       1.3846      1.00000
    163       1.6679      1.00000
    164       3.0777      0.00000
    165       3.6874      0.00000
 k-point     4 :       0.5000    0.5000    0.0000
  band No.  band energies     occupation
    162       1.3525      1.00000
    163       1.6658      1.00000
    164       3.0784      0.00000
    165       3.7110      0.00000
 k-point     5 :       0.0000    0.0000    0.5000
  band No.  band energies     occupation
    162       1.3701      1.00000
    163       1.6804      1.00000
    164       3.0709      0.00000
    165       3.7214      0.00000
 k-point     6 :       0.5000    0.0000    0.5000
  band No.  band energies     occupation
    162       1.3435      1.00000
    163       1.6874      1.00000
    164       3.0812      0.00000
    165       3.7289      0.00000
 k-point     7 :       0.0000    0.5000    0.5000
  band No.  band energies     occupation
    162       1.3792      1.00000
    163       1.6695      1.00000
    164       3.0803      0.00000
    165       3.7259      0.00000
 k-point     8 :       0.5000    0.5000    0.5000
  band No.  band energies     occupation
    162       1.3504      1.00000
    163       1.6656      1.00000
    164       3.0844      0.00000
    165       3.7233      0.00000
 k-point     9 :       0.0000    0.0000    0.3333
  band No.  band energies     occupation
    162       1.3730      1.00000
    163       1.6832      1.00000
    164       3.0709      0.00000
    165       3.7181      0.00000
 k-point    10 :       0.0000    0.3333    0.3333
  band No.  band energies     occupation
    162       1.3786      1.00000
    163       1.6742      1.00000
    164       3.0780      0.00000
    165       3.7220      0.00000
 spin component 2
 k-point     1 :       0.0000    0.0000    0.0000
  band No.  band energies     occupation
    160       1.5568      1.00000
    161       1.7700      1.00000
    162       2.7815      0.00000
    163       2.9435      0.00000
 k-point     2 :       0.5000    0.0000    0.0000
  band No.  band energies     occupation
    160       1.5119      1.00000
    161       1.7790      1.00000
    162       2.8388      0.00000
    163       2.9677      0.00000
 k-point     3 :       0.0000    0.5000    0.0000
  band No.  band energies     occupation
    160       1.5603      1.00000
    161       1.7489      1.00000
    162       2.7870      0.00000
    163       2.9378      0.00000
 k-point     4 :       0.5000    0.5000    0.0000
  band No.  band energies     occupation
    160       1.5169      1.00000
    161       1.7483      1.00000
    162       2.8350      0.00000
    163       2.9573      0.00000
 k-point     5 :       0.0000    0.0000    0.5000
  band No.  band energies     occupation
    160       1.5422      1.00000
    161       1.7664      1.00000
    162       2.7681      0.00000
    163       2.9485      0.00000
 k-point     6 :       0.5000    0.0000    0.5000
  band No.  band energies     occupation
    160       1.5045      1.00000
    161       1.7740      1.00000
    162       2.8231      0.00000
    163       2.9452      0.00000
 k-point     7 :       0.0000    0.5000    0.5000
  band No.  band energies     occupation
    160       1.5475      1.00000
    161       1.7544      1.00000
    162       2.7653      0.00000
    163       2.9441      0.00000
 k-point     8 :       0.5000    0.5000    0.5000
  band No.  band energies     occupation
    160       1.5125      1.00000
    161       1.7482      1.00000
    162       2.8150      0.00000
    163       2.9455      0.00000
 k-point     9 :       0.0000    0.0000    0.3333
  band No.  band energies     occupation
    160       1.5459      1.00000
    161       1.7671      1.00000
    162       2.7715      0.00000
    163       2.9472      0.00000
 k-point    10 :       0.0000    0.3333    0.3333
  band No.  band energies     occupation
    160       1.5497      1.00000
    161       1.7573      1.00000
    162       2.7698      0.00000
    163       2.9459      0.00000
```

Its gap is 2.7653 − 1.7790 = 0.986 eV, and its least direct gap among these few points 1.002 eV. The hybrid then took these settings and cycles.

```
ENCUT = 500
NBANDS = 184
ISPIN = 2
GGA = PE
LHFCALC = True
HFSCREEN = 0.20787
PRECFOCK = Fast
```

```
       N       E                     dE             d eps       ncg     rms          rms(c)
DAV:   1    -0.375153640271E+03   -0.37515E+03   -0.64031E+00 13656   0.345E+01    0.400E+00
DAV:   2    -0.374872271595E+03    0.28137E+00   -0.68858E-01 13744   0.133E+01    0.192E+00
DAV:   3    -0.374878528627E+03   -0.62570E-02   -0.39214E-01 14064   0.734E+00    0.195E+00
DAV:   4    -0.374878612936E+03   -0.84309E-04   -0.49274E-02 12824   0.262E+00    0.146E+00
DAV:   5    -0.374873642529E+03    0.49704E-02   -0.33135E-02 13480   0.227E+00    0.880E-01
DAV:   6    -0.374874443994E+03   -0.80146E-03   -0.26259E-03  5944   0.115E+00    0.636E-01
DAV:   7    -0.374874032126E+03    0.41187E-03   -0.14897E-03  5392   0.718E-01
   1 F= -.37487403E+03 E0= -.37487403E+03  d E =-.147261E-30  mag=     2.0000
```

These are its levels at every point that was run.

```
 spin component 1
 k-point     1 :       0.0000    0.0000    0.0000
  band No.  band energies     occupation
    162       1.0035      1.00000
    163       1.2784      1.00000
    164       3.5096      0.00000
    165       4.1996      0.00000
 k-point     2 :       0.5000    0.0000    0.0000
  band No.  band energies     occupation
    162       0.9666      1.00000
    163       1.2885      1.00000
    164       3.5216      0.00000
    165       4.2170      0.00000
 k-point     3 :       0.0000    0.5000    0.0000
  band No.  band energies     occupation
    162       1.0060      1.00000
    163       1.2572      1.00000
    164       3.5167      0.00000
    165       4.1844      0.00000
 k-point     4 :       0.5000    0.5000    0.0000
  band No.  band energies     occupation
    162       0.9704      1.00000
    163       1.2548      1.00000
    164       3.5180      0.00000
    165       4.2132      0.00000
 k-point     5 :       0.0000    0.0000    0.5000
  band No.  band energies     occupation
    162       0.9937      1.00000
    163       1.2689      1.00000
    164       3.5082      0.00000
    165       4.2123      0.00000
 k-point     6 :       0.5000    0.0000    0.5000
  band No.  band energies     occupation
    162       0.9633      1.00000
    163       1.2759      1.00000
    164       3.5202      0.00000
    165       4.2198      0.00000
 k-point     7 :       0.0000    0.5000    0.5000
  band No.  band energies     occupation
    162       1.0015      1.00000
    163       1.2577      1.00000
    164       3.5185      0.00000
    165       4.2155      0.00000
 k-point     8 :       0.5000    0.5000    0.5000
  band No.  band energies     occupation
    162       0.9673      1.00000
    163       1.2538      1.00000
    164       3.5235      0.00000
    165       4.2162      0.00000
 k-point     9 :       0.0000    0.0000    0.3333
  band No.  band energies     occupation
    162       0.9962      1.00000
    163       1.2713      1.00000
    164       3.5085      0.00000
    165       4.2096      0.00000
 k-point    10 :       0.0000    0.3333    0.3333
  band No.  band energies     occupation
    162       1.0008      1.00000
    163       1.2622      1.00000
    164       3.5163      0.00000
    165       4.2120      0.00000
 spin component 2
 k-point     1 :       0.0000    0.0000    0.0000
  band No.  band energies     occupation
    160       1.1780      1.00000
    161       1.3737      1.00000
    162       3.1592      0.00000
    163       3.2914      0.00000
 k-point     2 :       0.5000    0.0000    0.0000
  band No.  band energies     occupation
    160       1.1292      1.00000
    161       1.3839      1.00000
    162       3.2177      0.00000
    163       3.3224      0.00000
 k-point     3 :       0.0000    0.5000    0.0000
  band No.  band energies     occupation
    160       1.1805      1.00000
    161       1.3549      1.00000
    162       3.1653      0.00000
    163       3.2867      0.00000
 k-point     4 :       0.5000    0.5000    0.0000
  band No.  band energies     occupation
    160       1.1324      1.00000
    161       1.3555      1.00000
    162       3.2159      0.00000
    163       3.3099      0.00000
 k-point     5 :       0.0000    0.0000    0.5000
  band No.  band energies     occupation
    160       1.1649      1.00000
    161       1.3717      1.00000
    162       3.1433      0.00000
    163       3.2999      0.00000
 k-point     6 :       0.5000    0.0000    0.5000
  band No.  band energies     occupation
    160       1.1226      1.00000
    161       1.3788      1.00000
    162       3.2001      0.00000
    163       3.2994      0.00000
 k-point     7 :       0.0000    0.5000    0.5000
  band No.  band energies     occupation
    160       1.1695      1.00000
    161       1.3608      1.00000
    162       3.1397      0.00000
    163       3.2947      0.00000
 k-point     8 :       0.5000    0.5000    0.5000
  band No.  band energies     occupation
    160       1.1278      1.00000
    161       1.3544      1.00000
    162       3.1908      0.00000
    163       3.2981      0.00000
 k-point     9 :       0.0000    0.0000    0.3333
  band No.  band energies     occupation
    160       1.1683      1.00000
    161       1.3721      1.00000
    162       3.1473      0.00000
    163       3.2979      0.00000
 k-point    10 :       0.0000    0.3333    0.3333
  band No.  band energies     occupation
    160       1.1713      1.00000
    161       1.3632      1.00000
    162       3.1450      0.00000
    163       3.2960      0.00000
```

The valence top lies at (0.5, 0, 0) in spin 2 and the conduction bottom at (0, 0.5, 0.5) in spin 2, so the gap is 3.1397 − 1.3839 = 1.756 eV. Among these points the least direct gap is 1.772 eV, at (0, 0, 0.5). At the same settings the hybrid thus changes the gap by +0.770 eV. Those settings, with no rVV10, a lower cutoff and fewer points, take the gap from r²SCAN+rVV10+U's 0.998 to 0.986 eV, which no error bar here covers. Against the gap of the spectrum's own bands, HSE06's lies 1.7558 − 0.9977 = 0.7581 eV higher. Moving all their empty levels up by that puts their least direct gap at 1.011 + 0.758 = 1.77 eV.

These are the gaps within each spin, from the levels of those two runs.

| Spin | r²SCAN+U (eV) | HSE06 (eV) | Change |
| --- | --- | --- | --- |
| 1 | 1.369 | 2.219 | +0.850 |
| 2 | 0.986 | 1.756 | +0.770 |

For an error bar both were run again on a 1×1×1 mesh. First r²SCAN+U, then HSE06:

```
 spin component 2
 k-point     1 :       0.0000    0.0000    0.0000
  band No.  band energies     occupation
    160       1.5775      1.00000
    161       1.7939      1.00000
    162       2.7849      0.00000
    163       2.9490      0.00000
 spin component 2
 k-point     3 :       0.0000    0.3333    0.3333
  band No.  band energies     occupation
    160       1.5705      1.00000
    161       1.7809      1.00000
    162       2.7729      0.00000
    163       2.9503      0.00000
```

```
 spin component 2
 k-point     3 :       0.0000    0.3333    0.3333
  band No.  band energies     occupation
    160       1.1711      1.00000
    161       1.3718      1.00000
    162       3.1573      0.00000
    163       3.3046      0.00000
```

Here the gaps are 2.7729 − 1.7939 = 0.979 eV and 3.1573 − 1.3718 = 1.786 eV, so the hybrid's change is +0.807 eV. HSE06's gaps on the two meshes differ by |1.7558 − 1.7855| = 0.0297 eV.

Heavy atoms' orbitals make up part of the band edges, so r²SCAN+U was also run with spinors and spin–orbit coupling, self-consistently on a 2×2×2 mesh with the points where the band edges lay without a U added, and with the spins along z. Without the coupling it gave edges that are already printed above. These are the edges with it, where each level holds one electron.

```
 k-point     1 :       0.0000    0.0000    0.0000
  band No.  band energies     occupation
    321       1.3631      1.00000
    322       1.5835      1.00000
    323       1.8369      1.00000
    324       1.9049      1.00000
    325       2.7903      0.00000
    326       2.9647      0.00000
    327       3.0744      0.00000
    328       3.3121      0.00000
 k-point     7 :       0.0000    0.5000    0.5000
  band No.  band energies     occupation
    321       1.3580      1.00000
    322       1.5671      1.00000
    323       1.8196      1.00000
    324       1.8889      1.00000
    325       2.7754      0.00000
    326       2.9637      0.00000
    327       3.0828      0.00000
    328       3.2958      0.00000
```

The gap goes from 2.7653 − 1.7790 = 0.986 eV to 2.7754 − 1.9049 = 0.870 eV, a change of -0.116 eV. Added to HSE06's gap, that gives 1.64 eV. The spectrum below leaves the coupling out.

#### Which transitions are allowed

A transition's oscillator strength along an axis is f = ΔE |r|² / (ħ²/2m), with r the dipole between its two states, read from VASP's file WAVEDER. It is added up over degenerate levels, for one spin. ħ²/2m is 3.810 eV Å². Here and below, physical constants are CODATA's. V1 is the highest filled band and C1 the lowest empty one. Here a transition counts as allowed if f reaches 0.05 along some axis, as forbidden if it stays under 0.001, and as weak in between. These are the lowest at the points of the further run, among those from at most the 11 highest filled bands to at most the 7 lowest empty ones, with r²SCAN+rVV10+U's own energies.

At (0, 0, 0.5):

| ΔE (eV) | Spin | From | To | r² along x, y, z (Å²) | f along x | f along y | f along z | Kind |
| --- | --- | --- | --- | --- | --- | --- | --- | --- |
| 1.011 | 2 | V1 (I p 81% and O p 11%) | C1 (Cu d 58%, V d 20% and O p 10%) | 0.0127, 0.0000, 0.0098 | 0.0034 | 0.0000 | 0.0026 | weak |
| 1.189 | 2 | V1 (I p 81% and O p 11%) | C2 (Cu d 58%, I p 17% and V d 12%) | 0.0023, 0.0182, 0.0205 | 0.0007 | 0.0057 | 0.0064 | weak |
| 1.234 | 2 | V2 (I p 64%, Cu d 18% and O p 12%) | C1 (Cu d 58%, V d 20% and O p 10%) | 0.0051, 0.0030, 0.0057 | 0.0016 | 0.0010 | 0.0018 | weak |
| 1.407 | 1 | V1 (I p 83% and O p 11%) | C1 (Cu d 49%, V d 30% and O p 15%) | 0.0077, 0.0099, 0.0036 | 0.0029 | 0.0037 | 0.0013 | weak |
| 1.413 | 2 | V2 (I p 64%, Cu d 18% and O p 12%) | C2 (Cu d 58%, I p 17% and V d 12%) | 0.0058, 0.0003, 0.0001 | 0.0021 | 0.0001 | 0.0000 | weak |
| 1.550 | 2 | V1 (I p 81% and O p 11%) | C3 (Cu d 67%, O p 17% and V d 13%) | 0.0035, 0.0009, 0.0000 | 0.0014 | 0.0003 | 0.0000 | weak |
| 1.656 | 2 | V3 (I p 76% and O p 17%) | C1 (Cu d 58%, V d 20% and O p 10%) | 0.0252, 0.0240, 0.0131 | 0.0109 | 0.0104 | 0.0057 | weak |
| 1.716 | 1 | V2 (I p 68%, O p 14% and Cu d 13%) | C1 (Cu d 49%, V d 30% and O p 15%) | 0.0000, 0.0034, 0.0011 | 0.0000 | 0.0015 | 0.0005 | weak |
| 1.773 | 2 | V2 (I p 64%, Cu d 18% and O p 12%) | C3 (Cu d 67%, O p 17% and V d 13%) | 0.0033, 0.0047, 0.0027 | 0.0015 | 0.0022 | 0.0012 | weak |
| 1.781 | 2 | V4 (I p 69% and O p 19%) | C1 (Cu d 58%, V d 20% and O p 10%) | 0.0576, 0.0026, 0.0828 | 0.0269 | 0.0012 | 0.0387 | weak |
| 1.799 | 1 | V3 (I p 54%, O p 21% and Cu d 18%) | C1 (Cu d 49%, V d 30% and O p 15%) | 0.0001, 0.0186, 0.0804 | 0.0000 | 0.0088 | 0.0379 | weak |
| 1.834 | 2 | V3 (I p 76% and O p 17%) | C2 (Cu d 58%, I p 17% and V d 12%) | 0.2708, 0.1256, 0.0878 | 0.1303 | 0.0604 | 0.0423 | allowed |

At (0, 0, 0.333):

| ΔE (eV) | Spin | From | To | r² along x, y, z (Å²) | f along x | f along y | f along z | Kind |
| --- | --- | --- | --- | --- | --- | --- | --- | --- |
| 1.014 | 2 | V1 (I p 81% and O p 11%) | C1 (Cu d 58%, V d 20% and O p 10%) | 0.0176, 0.0026, 0.0161 | 0.0047 | 0.0007 | 0.0043 | weak |
| 1.187 | 2 | V1 (I p 81% and O p 11%) | C2 (Cu d 58%, I p 17% and V d 12%) | 0.0019, 0.0140, 0.0154 | 0.0006 | 0.0044 | 0.0048 | weak |
| 1.234 | 2 | V2 (I p 64%, Cu d 19% and O p 12%) | C1 (Cu d 58%, V d 20% and O p 10%) | 0.0043, 0.0025, 0.0075 | 0.0014 | 0.0008 | 0.0024 | weak |
| 1.404 | 1 | V1 (I p 83% and O p 11%) | C1 (Cu d 50%, V d 30% and O p 15%) | 0.0065, 0.0139, 0.0162 | 0.0024 | 0.0051 | 0.0060 | weak |
| 1.407 | 2 | V2 (I p 64%, Cu d 19% and O p 12%) | C2 (Cu d 58%, I p 17% and V d 12%) | 0.0075, 0.0006, 0.0001 | 0.0028 | 0.0002 | 0.0000 | weak |
| 1.553 | 2 | V1 (I p 81% and O p 11%) | C3 (Cu d 67%, O p 17% and V d 13%) | 0.0035, 0.0009, 0.0004 | 0.0014 | 0.0004 | 0.0002 | weak |
| 1.657 | 2 | V3 (I p 76% and O p 17%) | C1 (Cu d 58%, V d 20% and O p 10%) | 0.0194, 0.0221, 0.0084 | 0.0084 | 0.0096 | 0.0036 | weak |
| 1.713 | 1 | V2 (I p 68%, O p 14% and Cu d 13%) | C1 (Cu d 50%, V d 30% and O p 15%) | 0.0051, 0.0027, 0.0017 | 0.0023 | 0.0012 | 0.0008 | weak |
| 1.773 | 2 | V2 (I p 64%, Cu d 19% and O p 12%) | C3 (Cu d 67%, O p 17% and V d 13%) | 0.0032, 0.0045, 0.0039 | 0.0015 | 0.0021 | 0.0018 | weak |
| 1.785 | 2 | V4 (I p 69% and O p 19%) | C1 (Cu d 58%, V d 20% and O p 10%) | 0.0573, 0.0019, 0.0698 | 0.0268 | 0.0009 | 0.0327 | weak |
| 1.799 | 1 | V3 (I p 54%, O p 21% and Cu d 18%) | C1 (Cu d 50%, V d 30% and O p 15%) | 0.0002, 0.0140, 0.0627 | 0.0001 | 0.0066 | 0.0296 | weak |
| 1.830 | 2 | V3 (I p 76% and O p 17%) | C2 (Cu d 58%, I p 17% and V d 12%) | 0.2601, 0.1202, 0.0913 | 0.1249 | 0.0577 | 0.0439 | allowed |

At (0, 0.333, 0.333):

| ΔE (eV) | Spin | From | To | r² along x, y, z (Å²) | f along x | f along y | f along z | Kind |
| --- | --- | --- | --- | --- | --- | --- | --- | --- |
| 1.021 | 2 | V1 (I p 81% and O p 11%) | C1 (Cu d 58%, V d 20% and O p 10%) | 0.0282, 0.0245, 0.0448 | 0.0076 | 0.0066 | 0.0120 | weak |
| 1.196 | 2 | V1 (I p 81% and O p 11%) | C2 (Cu d 58%, I p 17% and V d 12%) | 0.0008, 0.0102, 0.0078 | 0.0003 | 0.0032 | 0.0024 | weak |
| 1.228 | 2 | V2 (I p 63%, Cu d 19% and O p 13%) | C1 (Cu d 58%, V d 20% and O p 10%) | 0.0028, 0.0064, 0.0142 | 0.0009 | 0.0021 | 0.0046 | weak |
| 1.402 | 2 | V2 (I p 63%, Cu d 19% and O p 13%) | C2 (Cu d 58%, I p 17% and V d 12%) | 0.0116, 0.0020, 0.0001 | 0.0043 | 0.0007 | 0.0000 | weak |
| 1.421 | 1 | V1 (I p 83% and O p 11%) | C1 (Cu d 50%, V d 30% and O p 15%) | 0.0009, 0.0246, 0.0548 | 0.0003 | 0.0092 | 0.0204 | weak |
| 1.562 | 2 | V1 (I p 81% and O p 11%) | C3 (Cu d 67%, O p 17% and V d 13%) | 0.0015, 0.0010, 0.0005 | 0.0006 | 0.0004 | 0.0002 | forbidden |
| 1.648 | 2 | V3 (I p 75% and O p 18%) | C1 (Cu d 58%, V d 20% and O p 10%) | 0.0165, 0.0312, 0.0034 | 0.0071 | 0.0135 | 0.0015 | weak |
| 1.715 | 1 | V2 (I p 67%, O p 15% and Cu d 13%) | C1 (Cu d 50%, V d 30% and O p 15%) | 0.0065, 0.0036, 0.0003 | 0.0029 | 0.0016 | 0.0001 | weak |
| 1.768 | 2 | V2 (I p 63%, Cu d 19% and O p 13%) | C3 (Cu d 67%, O p 17% and V d 13%) | 0.0016, 0.0124, 0.0044 | 0.0008 | 0.0057 | 0.0020 | weak |
| 1.775 | 2 | V4 (I p 68% and O p 22%) | C1 (Cu d 58%, V d 20% and O p 10%) | 0.0700, 0.0020, 0.0687 | 0.0326 | 0.0009 | 0.0320 | weak |
| 1.822 | 2 | V3 (I p 75% and O p 18%) | C2 (Cu d 58%, I p 17% and V d 12%) | 0.1726, 0.0739, 0.0626 | 0.0825 | 0.0353 | 0.0299 | allowed |
| 1.826 | 1 | V3 (I p 54%, O p 20% and Cu d 18%) | C1 (Cu d 50%, V d 30% and O p 15%) | 0.0013, 0.0002, 0.0094 | 0.0006 | 0.0001 | 0.0045 | weak |

At Γ:

| ΔE (eV) | Spin | From | To | r² along x, y, z (Å²) | f along x | f along y | f along z | Kind |
| --- | --- | --- | --- | --- | --- | --- | --- | --- |
| 1.021 | 2 | V1 (I p 81% and O p 11%) | C1 (Cu d 58%, V d 20% and O p 10%) | 0.0334, 0.0113, 0.0426 | 0.0090 | 0.0030 | 0.0114 | weak |
| 1.180 | 2 | V1 (I p 81% and O p 11%) | C2 (Cu d 58%, I p 18% and V d 12%) | 0.0003, 0.0022, 0.0012 | 0.0001 | 0.0007 | 0.0004 | forbidden |
| 1.233 | 2 | V2 (I p 64%, Cu d 19% and O p 13%) | C1 (Cu d 58%, V d 20% and O p 10%) | 0.0035, 0.0012, 0.0092 | 0.0011 | 0.0004 | 0.0030 | weak |
| 1.391 | 2 | V2 (I p 64%, Cu d 19% and O p 13%) | C2 (Cu d 58%, I p 18% and V d 12%) | 0.0124, 0.0018, 0.0003 | 0.0045 | 0.0007 | 0.0001 | weak |
| 1.396 | 1 | V1 (I p 83% and O p 12%) | C1 (Cu d 49%, V d 30% and O p 15%) | 0.0029, 0.0253, 0.0517 | 0.0011 | 0.0093 | 0.0189 | weak |
| 1.562 | 2 | V1 (I p 81% and O p 11%) | C3 (Cu d 67%, O p 17% and V d 12%) | 0.0036, 0.0012, 0.0004 | 0.0015 | 0.0005 | 0.0002 | weak |
| 1.659 | 2 | V3 (I p 75% and O p 18%) | C1 (Cu d 58%, V d 20% and O p 10%) | 0.0049, 0.0151, 0.0056 | 0.0021 | 0.0066 | 0.0024 | weak |
| 1.705 | 1 | V2 (I p 68%, O p 15% and Cu d 13%) | C1 (Cu d 49%, V d 30% and O p 15%) | 0.0208, 0.0012, 0.0024 | 0.0093 | 0.0005 | 0.0011 | weak |
| 1.773 | 2 | V2 (I p 64%, Cu d 19% and O p 13%) | C3 (Cu d 67%, O p 17% and V d 12%) | 0.0029, 0.0039, 0.0053 | 0.0013 | 0.0018 | 0.0024 | weak |
| 1.797 | 2 | V4 (I p 70% and O p 19%) | C1 (Cu d 58%, V d 20% and O p 10%) | 0.0493, 0.0005, 0.0243 | 0.0232 | 0.0002 | 0.0115 | weak |
| 1.801 | 1 | V3 (I p 55%, O p 20% and Cu d 18%) | C1 (Cu d 49%, V d 30% and O p 15%) | 0.0002, 0.0000, 0.0134 | 0.0001 | 0.0000 | 0.0063 | weak |
| 1.817 | 2 | V3 (I p 75% and O p 18%) | C2 (Cu d 58%, I p 18% and V d 12%) | 0.2272, 0.1041, 0.0945 | 0.1084 | 0.0496 | 0.0451 | allowed |

The lowest transition, at (0, 0, 0.5), goes from I p 81% and O p 11% to Cu d 58%, V d 20% and O p 10%. It is weak, with f = 0.003 along x. The lowest allowed one at the points listed lies 0.806 eV higher, at Γ.

#### The spectrum

These are rows of VASP's imaginary part, every 0.1 eV and then every 0.5, on the 3×3×2 mesh, from just under the gap, before any shift.

```
  frequency dependent IMAGINARY DIELECTRIC FUNCTION (independent particle, no local field effects) density-density
     E(ev)      X         Y         Z
    0.800000    0.000366    0.000167    0.000568
    0.900000    0.013967    0.006550    0.023271
    1.000000    0.084201    0.041620    0.149336
    1.100000    0.093539    0.069156    0.165213
    1.200000    0.055394    0.084797    0.087378
    1.300000    0.046202    0.068081    0.091197
    1.400000    0.073316    0.137860    0.154040
    1.500000    0.053627    0.080553    0.078944
    1.600000    0.079738    0.057982    0.036057
    1.700000    0.373940    0.224409    0.281179
    1.800000    1.303971    0.922217    1.071715
    1.900000    2.286292    1.905240    1.420549
    2.000000    1.496638    1.239656    0.817080
    2.100000    0.420432    0.260950    0.293307
    2.200000    0.408566    0.218896    0.375364
    2.300000    0.637269    0.423080    0.758036
    2.400000    0.909572    0.743940    1.167079
    2.500000    1.042940    0.830646    1.270489
    2.600000    1.031549    1.150130    1.276989
    2.700000    0.930526    1.397422    1.467457
    2.800000    0.648072    1.134454    1.267537
    2.900000    0.696122    0.976660    1.077408
    3.000000    0.841658    1.079794    1.075718
    3.100000    0.810079    0.862637    0.922753
    3.200000    1.096402    0.886412    0.854641
    3.300000    1.484803    1.349309    1.090413
    3.400000    1.231223    1.721972    1.291015
    3.500000    1.104706    1.491666    1.201097
    3.600000    1.309203    1.424145    1.245962
    3.700000    1.481159    1.509607    1.524835
    3.800000    1.448360    1.554744    1.753759
    3.900000    1.585813    1.680204    2.066874
    4.000000    2.269234    1.853329    2.256349
    4.100000    2.925275    2.115341    2.519180
    4.200000    3.301974    2.416336    3.022602
    4.300000    3.494978    2.500005    3.581435
    4.400000    3.301567    2.351474    3.998917
    4.500000    3.164666    2.305015    4.281747
    4.600000    3.151637    2.493073    4.302768
    4.700000    3.124484    2.676552    4.087739
    4.800000    3.027070    2.757912    3.608680
    4.900000    2.862423    2.717357    3.012493
    5.000000    2.903342    2.772170    2.697250
    5.100000    2.894460    2.785353    2.500576
    5.200000    2.962670    2.776610    2.623854
    5.300000    3.198439    2.970553    2.856050
    5.400000    3.626913    3.171944    3.157055
    5.500000    4.215494    3.127324    3.569623
    5.600000    4.594992    3.192025    4.188208
    5.700000    4.538085    3.279726    4.585020
    5.800000    4.658753    3.479021    4.776756
    5.900000    4.574236    3.650488    5.108102
    6.000000    5.069289    3.796315    5.208329
    6.100000    5.479022    3.883337    4.940478
    6.200000    4.433764    3.660268    4.684546
    6.300000    3.831633    3.350203    4.383254
    6.400000    3.825857    3.132251    4.300657
    6.500000    4.027469    3.117760    4.306731
    6.600000    4.114596    3.069950    3.856409
    6.700000    4.092845    3.241625    3.650493
    6.800000    4.477185    3.630594    3.701697
    6.900000    4.315126    3.817847    3.595661
    7.000000    3.758793    3.830003    3.576090
    7.100000    3.643997    3.806575    3.546471
    7.200000    3.723629    3.788009    3.513565
    7.300000    3.533888    3.629649    3.515306
    7.400000    3.660118    3.777632    3.528644
    7.500000    3.880366    4.195008    3.674511
    7.600000    3.913612    4.017239    3.864022
    7.700000    3.650477    3.679271    3.906189
    7.800000    3.419623    3.500269    3.784970
    7.900000    3.586890    3.520100    3.704363
    8.000000    3.574937    3.397721    3.468356
    8.100000    3.529796    3.539829    3.480161
    8.200000    3.539776    3.599171    3.560369
    8.300000    3.620637    3.473822    3.765795
    8.400000    3.652424    3.500525    3.744523
    8.500000    3.763442    3.517454    3.677365
    8.600000    3.704894    3.443138    3.489093
    8.700000    3.530530    3.428921    3.532290
    8.800000    3.464585    3.377536    3.474436
    8.900000    3.432857    3.362933    3.504231
    9.000000    3.424629    3.220645    3.510774
    9.100000    3.420000    2.984966    3.391148
    9.200000    3.275952    2.948898    3.289400
    9.300000    3.152066    2.937486    3.136913
    9.400000    3.002408    2.954501    2.932034
    9.500000    2.847404    2.879728    2.706738
    9.600000    2.808828    2.725129    2.520082
    9.700000    2.673399    2.493565    2.352901
    9.800000    2.467112    2.309286    2.228077
    9.900000    2.280335    2.053835    2.157045
   10.000000    2.198122    2.087161    2.204789
   10.100000    2.070383    2.105791    2.140054
   10.200000    1.832561    2.000602    1.971660
   10.300000    1.685538    1.911130    1.855017
   10.400000    1.772220    2.005721    1.806227
   10.500000    1.751286    2.053398    1.693534
   10.600000    1.652256    1.914535    1.636594
   10.700000    1.594980    1.827461    1.642693
   10.800000    1.512957    1.834804    1.574647
   10.900000    1.384198    1.703081    1.485301
   11.000000    1.347208    1.733233    1.398444
   11.500000    1.317381    1.444194    1.286342
   12.000000    1.227556    1.242963    1.110259
   12.500000    1.159758    1.166916    1.098496
   13.000000    1.180524    1.264683    1.097021
   13.500000    1.161260    1.185431    1.053947
   14.000000    1.107743    1.173179    1.143862
   14.500000    1.049642    1.135464    1.136263
   15.000000    1.034173    1.080026    1.095739
   15.500000    1.038874    1.051305    1.104964
   16.000000    1.087058    1.029463    1.107381
   16.500000    1.083350    1.056732    1.086364
   17.000000    1.035970    0.983234    1.124392
   17.500000    1.032339    0.969941    1.074647
   18.000000    0.978986    0.966430    1.045483
   18.500000    0.908610    0.917603    1.030289
   19.000000    0.897925    0.901517    1.020434
   19.500000    0.850489    0.905112    0.930664
   20.000000    0.868487    0.916761    0.941078
   20.500000    0.911949    0.917693    0.891023
   21.000000    1.124564    1.273208    1.055012
   21.500000    0.929983    0.857629    0.843746
   22.000000    0.839643    0.788641    0.740907
   22.500000    0.788839    0.789890    0.729350
   23.000000    0.717440    0.698869    0.670523
   23.500000    0.629380    0.575426    0.598750
   24.000000    0.562662    0.568204    0.586181
```

Every transition under 30 eV was moved up by the 0.758 eV that brings the gap to HSE06's, with its dipole kept, and ε₁ was found again. That takes the mean static permittivity from 4.32 to 3.92, with principal values from 3.66 to 4.34.

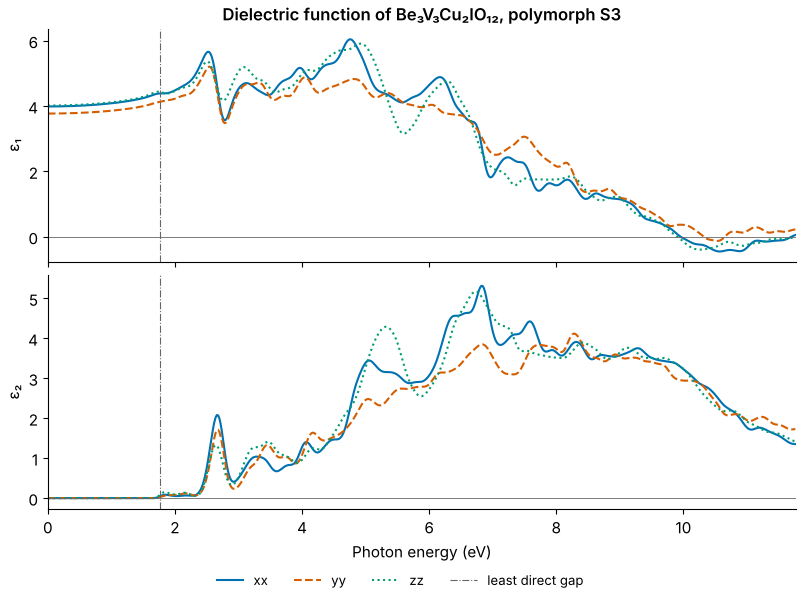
The real (top) and imaginary (bottom) diagonal parts of the dielectric tensor from independent transitions in r²SCAN+rVV10+U, moved up by 0.76 eV to HSE06's gap, smoothed by 0.05 eV.

The table gives the tensor that results, in the axes above, each value as a mean over 0.02 eV. The complex index is n + ik = √ε, the absorption coefficient is α = 4πk/λ, and the reflectance face on is |(√ε − 1)/(√ε + 1)|². In the table n, k and α are those of the mean of the tensor's diagonal, and R is the mean over its three principal polarisations.

| Energy (eV) | ε₁ xx | ε₁ yy | ε₁ zz | ε₁ xy | ε₁ xz | ε₁ yz | ε₂ xx | ε₂ yy | ε₂ zz | ε₂ xy | ε₂ xz | ε₂ yz | n | k | α (1/µm) | R (%) |
| --- | --- | --- | --- | --- | --- | --- | --- | --- | --- | --- | --- | --- | --- | --- | --- | --- |
| 0.0 | 3.99 | 3.77 | 4.02 | -0.03 | -0.34 | 0.05 | 0.00 | 0.00 | 0.00 | 0.00 | 0.00 | 0.00 | 1.981 | 0.000 | 0.00 | 10.8 |
| 0.5 | 4.01 | 3.79 | 4.04 | -0.03 | -0.34 | 0.05 | 0.00 | 0.00 | 0.00 | 0.00 | 0.00 | 0.00 | 1.986 | 0.000 | 0.00 | 10.9 |
| 0.8 | 4.05 | 3.82 | 4.08 | -0.04 | -0.36 | 0.05 | 0.00 | 0.00 | 0.00 | 0.00 | 0.00 | 0.00 | 1.995 | 0.000 | 0.00 | 11.0 |
| 0.9 | 4.06 | 3.84 | 4.09 | -0.04 | -0.36 | 0.06 | 0.00 | 0.00 | 0.00 | 0.00 | 0.00 | 0.00 | 2.000 | 0.000 | 0.00 | 11.1 |
| 1.0 | 4.08 | 3.86 | 4.11 | -0.04 | -0.37 | 0.06 | 0.00 | 0.00 | 0.00 | 0.00 | 0.00 | 0.00 | 2.004 | 0.000 | 0.00 | 11.2 |
| 1.1 | 4.11 | 3.88 | 4.14 | -0.05 | -0.38 | 0.06 | 0.00 | 0.00 | 0.00 | 0.00 | 0.00 | 0.00 | 2.010 | 0.000 | 0.00 | 11.2 |
| 1.2 | 4.13 | 3.90 | 4.16 | -0.05 | -0.39 | 0.06 | 0.00 | 0.00 | 0.00 | 0.00 | 0.00 | 0.00 | 2.016 | 0.000 | 0.00 | 11.3 |
| 1.3 | 4.16 | 3.93 | 4.19 | -0.05 | -0.40 | 0.06 | 0.00 | 0.00 | 0.00 | 0.00 | 0.00 | 0.00 | 2.023 | 0.000 | 0.00 | 11.4 |
| 1.4 | 4.20 | 3.96 | 4.23 | -0.06 | -0.41 | 0.06 | 0.00 | 0.00 | 0.00 | 0.00 | 0.00 | 0.00 | 2.032 | 0.000 | 0.00 | 11.6 |
| 1.5 | 4.24 | 3.99 | 4.28 | -0.06 | -0.43 | 0.06 | 0.00 | 0.00 | 0.00 | 0.00 | 0.00 | 0.00 | 2.042 | 0.000 | 0.00 | 11.7 |
| 1.6 | 4.30 | 4.04 | 4.35 | -0.07 | -0.47 | 0.05 | 0.00 | 0.00 | 0.00 | 0.00 | 0.00 | 0.00 | 2.056 | 0.000 | 0.00 | 11.9 |
| 1.7 | 4.38 | 4.10 | 4.45 | -0.06 | -0.52 | 0.03 | 0.00 | 0.00 | 0.00 | 0.00 | 0.00 | 0.00 | 2.076 | 0.000 | 0.00 | 12.2 |
| 1.8 | 4.39 | 4.14 | 4.42 | -0.11 | -0.47 | 0.07 | 0.10 | 0.06 | 0.19 | 0.06 | -0.13 | -0.08 | 2.078 | 0.028 | 0.51 | 12.2 |
| 1.9 | 4.39 | 4.18 | 4.37 | -0.17 | -0.41 | 0.13 | 0.07 | 0.08 | 0.12 | 0.05 | -0.07 | -0.06 | 2.077 | 0.022 | 0.42 | 12.2 |
| 2.0 | 4.47 | 4.21 | 4.46 | -0.21 | -0.46 | 0.15 | 0.05 | 0.08 | 0.08 | 0.03 | 0.00 | -0.03 | 2.094 | 0.016 | 0.33 | 12.5 |
| 2.1 | 4.59 | 4.31 | 4.56 | -0.25 | -0.54 | 0.13 | 0.06 | 0.10 | 0.12 | -0.01 | 0.00 | -0.05 | 2.119 | 0.022 | 0.46 | 12.8 |
| 2.2 | 4.68 | 4.33 | 4.57 | -0.28 | -0.61 | 0.23 | 0.07 | 0.13 | 0.14 | -0.01 | -0.01 | -0.08 | 2.128 | 0.027 | 0.60 | 12.9 |
| 2.3 | 4.88 | 4.47 | 4.72 | -0.39 | -0.73 | 0.30 | 0.05 | 0.05 | 0.04 | -0.01 | -0.01 | -0.02 | 2.165 | 0.011 | 0.25 | 13.4 |
| 2.4 | 5.24 | 4.76 | 5.06 | -0.60 | -0.95 | 0.39 | 0.15 | 0.10 | 0.08 | -0.07 | -0.06 | 0.00 | 2.242 | 0.024 | 0.58 | 14.5 |
| 2.5 | 5.72 | 5.18 | 5.47 | -0.96 | -1.31 | 0.66 | 0.67 | 0.42 | 0.56 | -0.38 | -0.45 | 0.13 | 2.339 | 0.118 | 2.99 | 15.8 |
| 2.6 | 5.54 | 5.21 | 5.11 | -0.94 | -1.10 | 0.78 | 1.82 | 1.40 | 1.35 | -1.42 | -1.32 | 0.86 | 2.323 | 0.328 | 8.64 | 16.5 |
| 2.7 | 4.01 | 3.89 | 4.24 | 0.59 | 0.08 | -0.30 | 2.25 | 1.90 | 1.29 | -1.98 | -1.58 | 1.37 | 2.059 | 0.440 | 12.04 | 16.5 |
| 2.8 | 3.41 | 3.33 | 4.14 | 1.37 | 0.58 | -0.90 | 0.85 | 0.66 | 0.49 | -0.60 | -0.54 | 0.44 | 1.912 | 0.174 | 4.94 | 11.8 |
| 2.9 | 4.13 | 3.99 | 4.68 | 0.81 | 0.11 | -0.57 | 0.35 | 0.19 | 0.28 | 0.02 | -0.08 | 0.04 | 2.067 | 0.066 | 1.93 | 12.0 |
| 3.0 | 4.56 | 4.43 | 5.09 | 0.51 | -0.25 | -0.50 | 0.49 | 0.28 | 0.48 | 0.09 | -0.11 | -0.08 | 2.168 | 0.096 | 2.93 | 13.6 |
| 3.1 | 4.73 | 4.69 | 5.24 | 0.27 | -0.38 | -0.32 | 0.74 | 0.56 | 0.94 | 0.10 | -0.32 | -0.32 | 2.216 | 0.169 | 5.31 | 14.5 |
| 3.2 | 4.66 | 4.64 | 5.00 | 0.15 | -0.35 | 0.04 | 1.01 | 0.81 | 1.27 | -0.07 | -0.52 | -0.21 | 2.196 | 0.235 | 7.61 | 14.5 |
| 3.3 | 4.48 | 4.74 | 4.79 | 0.25 | -0.08 | -0.07 | 1.04 | 0.92 | 1.26 | -0.15 | -0.63 | 0.05 | 2.175 | 0.247 | 8.26 | 14.3 |
| 3.4 | 4.38 | 4.64 | 4.80 | 0.31 | 0.09 | -0.21 | 1.02 | 1.32 | 1.35 | -0.10 | -0.42 | -0.12 | 2.165 | 0.284 | 9.78 | 14.3 |
| 3.5 | 4.29 | 4.22 | 4.50 | 0.30 | 0.07 | -0.02 | 0.80 | 1.32 | 1.44 | 0.04 | -0.24 | -0.24 | 2.101 | 0.282 | 10.01 | 13.4 |
| 3.6 | 4.57 | 4.18 | 4.39 | 0.12 | -0.08 | 0.13 | 0.63 | 1.02 | 1.16 | 0.05 | -0.17 | -0.11 | 2.105 | 0.222 | 8.11 | 13.1 |
| 3.7 | 4.79 | 4.35 | 4.52 | 0.08 | -0.13 | 0.13 | 0.77 | 1.03 | 1.08 | -0.04 | -0.24 | 0.07 | 2.146 | 0.224 | 8.38 | 13.7 |
| 3.8 | 4.82 | 4.26 | 4.54 | 0.05 | -0.09 | -0.06 | 0.85 | 1.02 | 1.02 | -0.10 | -0.24 | 0.19 | 2.142 | 0.225 | 8.65 | 13.7 |
| 3.9 | 5.09 | 4.49 | 4.70 | 0.05 | -0.11 | -0.24 | 0.84 | 0.81 | 0.86 | -0.16 | -0.17 | 0.05 | 2.190 | 0.191 | 7.54 | 14.2 |
| 4.0 | 5.21 | 4.88 | 5.02 | 0.06 | -0.18 | -0.22 | 1.34 | 1.04 | 0.93 | -0.29 | -0.17 | -0.15 | 2.257 | 0.244 | 9.91 | 15.4 |
| 4.1 | 4.80 | 4.87 | 5.13 | 0.22 | -0.22 | -0.08 | 1.43 | 1.56 | 1.20 | -0.40 | -0.20 | -0.21 | 2.243 | 0.312 | 12.95 | 15.6 |
| 4.2 | 4.85 | 4.43 | 5.05 | 0.41 | -0.24 | 0.00 | 1.12 | 1.66 | 1.26 | -0.31 | -0.22 | -0.20 | 2.206 | 0.306 | 13.01 | 15.1 |
| 4.3 | 5.17 | 4.41 | 5.21 | 0.46 | -0.24 | 0.08 | 1.18 | 1.43 | 1.19 | -0.19 | -0.30 | -0.14 | 2.239 | 0.283 | 12.32 | 15.3 |
| 4.4 | 5.29 | 4.54 | 5.49 | 0.44 | -0.19 | 0.05 | 1.39 | 1.45 | 1.36 | -0.06 | -0.31 | -0.08 | 2.281 | 0.307 | 13.71 | 16.0 |
| 4.5 | 5.29 | 4.60 | 5.60 | 0.36 | -0.13 | 0.05 | 1.49 | 1.53 | 1.62 | -0.03 | -0.34 | -0.10 | 2.298 | 0.336 | 15.35 | 16.3 |
| 4.6 | 5.54 | 4.68 | 5.73 | 0.31 | -0.03 | 0.08 | 1.45 | 1.60 | 1.88 | -0.09 | -0.21 | -0.06 | 2.333 | 0.353 | 16.44 | 16.9 |
| 4.7 | 6.01 | 4.77 | 5.70 | 0.38 | -0.17 | 0.03 | 1.82 | 1.75 | 2.16 | -0.17 | -0.05 | 0.00 | 2.377 | 0.401 | 19.11 | 17.8 |
| 4.8 | 6.05 | 4.84 | 5.79 | 0.52 | -0.37 | -0.08 | 2.60 | 1.95 | 2.33 | -0.18 | -0.11 | -0.04 | 2.405 | 0.477 | 23.21 | 18.6 |
| 4.9 | 5.67 | 4.81 | 5.93 | 0.71 | -0.40 | -0.08 | 3.08 | 2.24 | 2.72 | -0.01 | -0.23 | -0.23 | 2.404 | 0.557 | 27.67 | 19.1 |
| 5.0 | 5.25 | 4.56 | 5.86 | 0.66 | -0.48 | 0.12 | 3.44 | 2.50 | 3.28 | 0.29 | -0.32 | -0.24 | 2.375 | 0.646 | 32.75 | 19.4 |
| 5.1 | 4.68 | 4.27 | 5.54 | 0.38 | -0.46 | 0.07 | 3.44 | 2.46 | 3.78 | 0.39 | -0.52 | -0.11 | 2.307 | 0.699 | 36.14 | 19.0 |
| 5.2 | 4.44 | 4.26 | 5.06 | 0.27 | -0.33 | 0.01 | 3.23 | 2.30 | 4.13 | 0.22 | -0.66 | -0.29 | 2.257 | 0.713 | 37.56 | 18.6 |
| 5.3 | 4.40 | 4.40 | 4.49 | 0.30 | -0.05 | 0.31 | 3.14 | 2.36 | 4.32 | 0.22 | -0.69 | -0.35 | 2.229 | 0.735 | 39.46 | 18.8 |
| 5.4 | 4.28 | 4.39 | 3.87 | 0.22 | 0.04 | 0.35 | 3.16 | 2.58 | 4.23 | 0.17 | -0.45 | -0.08 | 2.182 | 0.761 | 41.68 | 18.6 |
| 5.5 | 4.15 | 4.24 | 3.35 | 0.31 | -0.07 | 0.27 | 3.10 | 2.73 | 3.93 | 0.05 | -0.35 | -0.08 | 2.122 | 0.767 | 42.78 | 18.1 |
| 5.6 | 4.09 | 4.07 | 3.10 | 0.45 | -0.16 | 0.30 | 2.93 | 2.74 | 3.32 | 0.13 | -0.41 | -0.06 | 2.069 | 0.725 | 41.12 | 16.9 |
| 5.7 | 4.24 | 4.05 | 3.28 | 0.46 | -0.11 | 0.30 | 2.86 | 2.74 | 2.87 | 0.26 | -0.51 | -0.04 | 2.078 | 0.679 | 39.21 | 16.3 |
| 5.8 | 4.30 | 3.99 | 3.55 | 0.38 | 0.02 | 0.33 | 2.92 | 2.79 | 2.59 | 0.32 | -0.48 | 0.02 | 2.094 | 0.660 | 38.82 | 16.3 |
| 5.9 | 4.43 | 3.95 | 3.99 | 0.36 | -0.01 | 0.26 | 2.90 | 2.78 | 2.53 | 0.32 | -0.36 | 0.05 | 2.130 | 0.642 | 38.42 | 16.5 |
| 6.0 | 4.65 | 4.04 | 4.30 | 0.37 | -0.06 | 0.27 | 3.06 | 2.82 | 2.72 | 0.34 | -0.36 | -0.02 | 2.181 | 0.657 | 39.92 | 17.3 |
| 6.1 | 4.84 | 4.02 | 4.53 | 0.40 | -0.09 | 0.35 | 3.34 | 3.09 | 2.97 | 0.41 | -0.39 | -0.04 | 2.227 | 0.703 | 43.48 | 18.3 |
| 6.2 | 4.92 | 3.79 | 4.71 | 0.36 | -0.08 | 0.46 | 3.86 | 3.15 | 3.30 | 0.54 | -0.43 | 0.00 | 2.248 | 0.764 | 48.00 | 19.1 |
| 6.3 | 4.60 | 3.76 | 4.81 | 0.21 | -0.07 | 0.55 | 4.44 | 3.14 | 3.81 | 0.60 | -0.47 | 0.15 | 2.259 | 0.841 | 53.71 | 20.1 |
| 6.4 | 4.04 | 3.73 | 4.53 | 0.14 | 0.00 | 0.53 | 4.58 | 3.23 | 4.42 | 0.55 | -0.51 | 0.32 | 2.223 | 0.917 | 59.46 | 20.7 |
| 6.5 | 3.84 | 3.73 | 4.13 | 0.16 | 0.12 | 0.43 | 4.57 | 3.34 | 4.64 | 0.57 | -0.43 | 0.48 | 2.193 | 0.954 | 62.83 | 20.9 |
| 6.6 | 3.54 | 3.62 | 3.85 | 0.09 | 0.07 | 0.24 | 4.65 | 3.57 | 4.93 | 0.68 | -0.29 | 0.53 | 2.166 | 1.011 | 67.66 | 21.4 |
| 6.7 | 3.56 | 3.43 | 3.33 | 0.03 | -0.04 | 0.14 | 4.67 | 3.70 | 5.19 | 0.79 | -0.22 | 0.47 | 2.135 | 1.059 | 71.91 | 21.9 |
| 6.8 | 3.17 | 3.16 | 2.67 | -0.36 | -0.27 | 0.07 | 5.41 | 3.86 | 5.13 | 1.04 | -0.23 | 0.47 | 2.081 | 1.153 | 79.50 | 23.0 |
| 6.9 | 1.88 | 2.74 | 2.31 | -0.93 | -0.41 | 0.03 | 5.11 | 3.82 | 4.82 | 0.60 | -0.52 | 0.39 | 1.929 | 1.188 | 83.07 | 23.1 |
| 7.0 | 1.80 | 2.51 | 2.06 | -0.75 | -0.28 | 0.01 | 4.07 | 3.52 | 4.54 | 0.01 | -0.77 | 0.40 | 1.829 | 1.106 | 78.45 | 20.9 |
| 7.1 | 2.22 | 2.51 | 2.03 | -0.47 | -0.12 | -0.06 | 3.79 | 3.24 | 4.33 | -0.06 | -0.87 | 0.31 | 1.825 | 1.039 | 74.74 | 19.4 |
| 7.2 | 2.45 | 2.66 | 1.94 | -0.44 | 0.03 | 0.04 | 3.89 | 3.10 | 4.30 | -0.11 | -1.01 | 0.21 | 1.842 | 1.021 | 74.53 | 19.1 |
| 7.3 | 2.40 | 2.76 | 1.59 | -0.29 | 0.40 | 0.14 | 4.10 | 3.11 | 4.19 | -0.27 | -1.02 | 0.29 | 1.826 | 1.040 | 76.94 | 19.5 |
| 7.4 | 2.26 | 2.95 | 1.60 | -0.12 | 0.56 | 0.19 | 4.08 | 3.10 | 3.68 | -0.23 | -0.73 | 0.34 | 1.808 | 1.000 | 75.04 | 18.9 |
| 7.5 | 2.31 | 3.11 | 1.82 | -0.07 | 0.50 | 0.21 | 4.26 | 3.41 | 3.70 | -0.26 | -0.65 | 0.53 | 1.857 | 1.020 | 77.52 | 19.5 |
| 7.6 | 1.80 | 2.92 | 1.73 | 0.13 | 0.66 | 0.04 | 4.51 | 3.75 | 3.66 | -0.25 | -0.59 | 0.68 | 1.827 | 1.088 | 83.80 | 20.6 |
| 7.7 | 1.34 | 2.63 | 1.77 | 0.20 | 0.66 | -0.12 | 4.06 | 3.84 | 3.59 | -0.15 | -0.38 | 0.67 | 1.760 | 1.089 | 84.97 | 20.4 |
| 7.8 | 1.51 | 2.43 | 1.75 | 0.33 | 0.62 | -0.21 | 3.63 | 3.83 | 3.57 | -0.06 | -0.25 | 0.69 | 1.736 | 1.058 | 83.66 | 19.7 |
| 7.9 | 1.68 | 2.30 | 1.75 | 0.31 | 0.49 | -0.39 | 3.72 | 3.79 | 3.53 | 0.15 | -0.14 | 0.71 | 1.740 | 1.058 | 84.68 | 19.6 |
| 8.0 | 1.53 | 2.12 | 1.76 | 0.24 | 0.38 | -0.59 | 3.66 | 3.77 | 3.52 | 0.21 | -0.20 | 0.63 | 1.713 | 1.065 | 86.32 | 19.7 |
| 8.1 | 1.69 | 2.21 | 1.77 | 0.22 | 0.43 | -0.78 | 3.52 | 3.58 | 3.49 | 0.31 | -0.22 | 0.41 | 1.716 | 1.028 | 84.40 | 19.3 |
| 8.2 | 1.78 | 2.29 | 1.86 | 0.06 | 0.34 | -0.80 | 3.76 | 4.00 | 3.57 | 0.45 | -0.12 | 0.13 | 1.767 | 1.069 | 88.84 | 20.1 |
| 8.3 | 1.53 | 1.74 | 1.81 | -0.17 | 0.22 | -0.64 | 3.94 | 4.16 | 3.77 | 0.36 | -0.32 | -0.14 | 1.732 | 1.143 | 96.13 | 21.2 |
| 8.4 | 1.20 | 1.39 | 1.59 | -0.21 | 0.46 | -0.37 | 3.84 | 3.88 | 3.92 | 0.18 | -0.46 | -0.14 | 1.660 | 1.169 | 99.50 | 21.5 |
| 8.5 | 1.14 | 1.36 | 1.32 | -0.22 | 0.65 | -0.33 | 3.50 | 3.58 | 3.84 | 0.08 | -0.29 | 0.01 | 1.601 | 1.136 | 97.87 | 20.9 |
| 8.6 | 1.36 | 1.44 | 1.21 | -0.14 | 0.65 | -0.44 | 3.47 | 3.52 | 3.77 | -0.06 | -0.10 | -0.03 | 1.606 | 1.116 | 97.26 | 20.6 |
| 8.7 | 1.27 | 1.36 | 1.07 | -0.04 | 0.54 | -0.38 | 3.60 | 3.46 | 3.58 | -0.08 | 0.06 | -0.14 | 1.580 | 1.123 | 99.01 | 20.6 |
| 8.8 | 1.20 | 1.48 | 1.18 | 0.02 | 0.34 | -0.31 | 3.56 | 3.40 | 3.47 | -0.14 | 0.04 | -0.16 | 1.580 | 1.100 | 98.08 | 19.8 |
| 8.9 | 1.16 | 1.40 | 1.22 | 0.23 | 0.35 | -0.24 | 3.54 | 3.64 | 3.50 | -0.18 | -0.13 | -0.17 | 1.587 | 1.121 | 101.17 | 20.3 |
| 9.0 | 1.16 | 1.16 | 1.24 | 0.37 | 0.45 | -0.21 | 3.57 | 3.53 | 3.65 | 0.00 | -0.15 | -0.14 | 1.574 | 1.137 | 103.71 | 20.8 |
| 9.1 | 1.08 | 1.17 | 1.01 | 0.42 | 0.57 | -0.18 | 3.62 | 3.49 | 3.79 | 0.10 | -0.13 | -0.15 | 1.562 | 1.163 | 107.29 | 21.5 |
| 9.2 | 1.00 | 1.07 | 0.79 | 0.48 | 0.62 | -0.12 | 3.70 | 3.52 | 3.72 | 0.34 | 0.02 | -0.14 | 1.537 | 1.187 | 110.68 | 22.2 |
| 9.3 | 0.76 | 0.92 | 0.62 | 0.35 | 0.63 | -0.12 | 3.78 | 3.51 | 3.60 | 0.58 | 0.12 | -0.08 | 1.496 | 1.213 | 114.32 | 22.8 |
| 9.4 | 0.53 | 0.84 | 0.64 | 0.08 | 0.62 | -0.11 | 3.61 | 3.41 | 3.48 | 0.66 | 0.27 | -0.10 | 1.455 | 1.203 | 114.59 | 22.4 |
| 9.5 | 0.50 | 0.74 | 0.55 | -0.12 | 0.49 | -0.08 | 3.50 | 3.43 | 3.53 | 0.59 | 0.42 | -0.03 | 1.438 | 1.213 | 116.78 | 22.5 |
| 9.6 | 0.44 | 0.63 | 0.47 | -0.18 | 0.34 | -0.17 | 3.45 | 3.34 | 3.46 | 0.39 | 0.44 | -0.04 | 1.409 | 1.213 | 118.00 | 22.6 |
| 9.7 | 0.36 | 0.46 | 0.35 | -0.06 | 0.25 | -0.12 | 3.43 | 3.36 | 3.53 | 0.43 | 0.48 | -0.12 | 1.388 | 1.240 | 121.91 | 23.4 |
| 9.8 | 0.26 | 0.29 | 0.14 | -0.20 | 0.09 | -0.04 | 3.40 | 3.09 | 3.44 | 0.49 | 0.51 | -0.07 | 1.332 | 1.243 | 123.42 | 23.5 |
| 9.9 | 0.08 | 0.38 | 0.01 | -0.26 | -0.09 | -0.03 | 3.37 | 2.97 | 3.35 | 0.42 | 0.39 | -0.02 | 1.301 | 1.240 | 124.45 | 23.6 |
| 10.0 | -0.05 | 0.37 | -0.15 | -0.34 | -0.09 | -0.06 | 3.22 | 2.93 | 3.25 | 0.43 | 0.23 | 0.06 | 1.263 | 1.241 | 125.74 | 24.0 |
| 10.1 | -0.16 | 0.33 | -0.31 | -0.49 | -0.07 | -0.13 | 3.11 | 2.95 | 3.06 | 0.31 | 0.21 | 0.07 | 1.223 | 1.242 | 127.18 | 24.6 |
| 10.2 | -0.24 | 0.18 | -0.39 | -0.46 | -0.10 | -0.15 | 2.93 | 2.92 | 2.84 | 0.10 | 0.17 | 0.06 | 1.172 | 1.235 | 127.65 | 25.2 |
| 10.3 | -0.23 | 0.03 | -0.39 | -0.31 | -0.13 | -0.19 | 2.82 | 2.84 | 2.61 | 0.05 | 0.12 | 0.06 | 1.133 | 1.217 | 127.05 | 25.0 |
| 10.4 | -0.33 | -0.10 | -0.37 | -0.27 | -0.14 | -0.24 | 2.76 | 2.61 | 2.45 | 0.11 | 0.04 | 0.07 | 1.085 | 1.202 | 126.66 | 25.1 |
| 10.5 | -0.43 | -0.11 | -0.31 | -0.30 | -0.10 | -0.33 | 2.60 | 2.45 | 2.31 | 0.10 | -0.03 | 0.04 | 1.044 | 1.174 | 124.89 | 25.0 |
| 10.6 | -0.46 | -0.13 | -0.23 | -0.30 | -0.05 | -0.38 | 2.37 | 2.17 | 2.18 | 0.09 | -0.04 | -0.07 | 0.996 | 1.125 | 120.82 | 24.5 |
| 10.7 | -0.40 | 0.12 | -0.13 | -0.32 | -0.03 | -0.36 | 2.24 | 2.05 | 2.19 | 0.06 | -0.06 | -0.20 | 1.007 | 1.072 | 116.30 | 22.8 |
| 10.8 | -0.41 | 0.17 | -0.21 | -0.32 | 0.01 | -0.29 | 2.16 | 2.11 | 2.20 | 0.03 | -0.10 | -0.29 | 1.003 | 1.075 | 117.72 | 23.1 |
| 10.9 | -0.46 | 0.12 | -0.29 | -0.32 | 0.08 | -0.15 | 1.98 | 2.08 | 2.07 | -0.03 | -0.05 | -0.35 | 0.960 | 1.063 | 117.45 | 23.4 |
| 11.0 | -0.35 | 0.15 | -0.25 | -0.29 | 0.03 | -0.03 | 1.74 | 1.93 | 1.90 | -0.06 | 0.01 | -0.25 | 0.925 | 1.003 | 111.87 | 22.0 |
| 11.1 | -0.13 | 0.30 | -0.19 | -0.28 | -0.01 | -0.06 | 1.71 | 1.94 | 1.84 | -0.11 | -0.04 | -0.15 | 0.956 | 0.957 | 107.72 | 20.1 |
| 11.2 | -0.12 | 0.28 | -0.19 | -0.20 | 0.04 | -0.13 | 1.78 | 2.04 | 1.76 | -0.15 | -0.09 | -0.15 | 0.961 | 0.968 | 109.85 | 20.4 |
| 11.3 | -0.16 | 0.14 | -0.12 | -0.15 | 0.08 | -0.12 | 1.71 | 2.02 | 1.66 | -0.14 | -0.05 | -0.21 | 0.936 | 0.960 | 109.91 | 20.4 |
| 11.4 | -0.12 | 0.12 | -0.05 | -0.10 | 0.08 | -0.08 | 1.63 | 1.85 | 1.64 | -0.09 | -0.05 | -0.19 | 0.919 | 0.929 | 107.31 | 19.5 |
| 11.5 | -0.12 | 0.18 | -0.08 | -0.13 | 0.10 | -0.11 | 1.57 | 1.84 | 1.62 | -0.08 | -0.02 | -0.18 | 0.915 | 0.917 | 106.83 | 19.3 |
| 11.6 | -0.10 | 0.13 | -0.07 | -0.12 | 0.07 | -0.12 | 1.46 | 1.78 | 1.54 | -0.09 | -0.01 | -0.24 | 0.889 | 0.895 | 105.20 | 19.2 |
| 11.7 | 0.01 | 0.21 | -0.04 | -0.11 | 0.06 | -0.07 | 1.35 | 1.70 | 1.45 | -0.11 | -0.01 | -0.30 | 0.883 | 0.849 | 100.73 | 17.8 |
| 12.0 | 0.26 | 0.09 | 0.10 | -0.05 | 0.09 | 0.02 | 1.30 | 1.49 | 1.30 | -0.02 | -0.03 | -0.24 | 0.875 | 0.782 | 95.09 | 15.2 |
| 12.5 | 0.27 | 0.29 | 0.24 | -0.06 | 0.08 | 0.15 | 1.26 | 1.38 | 1.18 | 0.02 | -0.03 | -0.14 | 0.885 | 0.719 | 91.06 | 13.0 |
| 13.0 | 0.44 | 0.44 | 0.46 | -0.09 | 0.10 | 0.09 | 1.25 | 1.32 | 1.06 | -0.05 | 0.00 | -0.01 | 0.932 | 0.649 | 85.54 | 10.4 |
| 13.5 | 0.48 | 0.57 | 0.57 | -0.13 | 0.06 | 0.09 | 1.16 | 1.30 | 1.11 | -0.05 | -0.01 | -0.03 | 0.960 | 0.619 | 84.74 | 9.3 |
| 14.0 | 0.53 | 0.55 | 0.59 | -0.06 | 0.04 | 0.12 | 1.07 | 1.26 | 1.09 | -0.06 | -0.03 | 0.00 | 0.956 | 0.596 | 84.62 | 8.6 |
| 14.5 | 0.59 | 0.60 | 0.73 | -0.01 | 0.05 | 0.10 | 1.11 | 1.19 | 1.17 | -0.06 | -0.01 | 0.00 | 0.990 | 0.584 | 85.77 | 8.0 |
| 15.0 | 0.53 | 0.57 | 0.68 | -0.03 | 0.00 | 0.04 | 1.05 | 1.10 | 1.17 | -0.06 | -0.03 | 0.04 | 0.961 | 0.575 | 87.49 | 8.0 |
| 15.5 | 0.60 | 0.57 | 0.66 | -0.01 | 0.09 | 0.01 | 1.10 | 1.10 | 1.15 | -0.05 | -0.02 | 0.06 | 0.971 | 0.576 | 90.47 | 7.9 |
| 16.0 | 0.63 | 0.58 | 0.68 | -0.01 | 0.05 | -0.01 | 1.01 | 1.08 | 1.11 | -0.03 | -0.01 | 0.03 | 0.968 | 0.552 | 89.45 | 7.3 |
| 16.5 | 0.68 | 0.62 | 0.66 | 0.01 | 0.05 | 0.00 | 1.02 | 1.04 | 1.09 | -0.01 | -0.02 | 0.02 | 0.973 | 0.541 | 90.53 | 7.0 |
| 17.0 | 0.61 | 0.62 | 0.67 | -0.01 | 0.07 | -0.02 | 1.09 | 1.05 | 1.10 | 0.01 | -0.02 | -0.01 | 0.969 | 0.555 | 95.71 | 7.4 |
| 17.5 | 0.60 | 0.56 | 0.63 | -0.01 | 0.06 | 0.00 | 1.02 | 1.00 | 1.09 | 0.01 | 0.01 | -0.01 | 0.947 | 0.547 | 97.06 | 7.4 |
| 18.0 | 0.58 | 0.59 | 0.59 | -0.01 | 0.06 | 0.02 | 1.01 | 1.04 | 1.10 | -0.02 | 0.02 | -0.02 | 0.945 | 0.555 | 101.28 | 7.6 |
| 18.5 | 0.55 | 0.58 | 0.57 | -0.02 | 0.08 | 0.03 | 0.96 | 0.95 | 1.09 | 0.00 | 0.02 | -0.02 | 0.925 | 0.540 | 101.25 | 7.5 |
| 19.0 | 0.54 | 0.58 | 0.53 | -0.01 | 0.03 | 0.00 | 0.91 | 0.93 | 1.05 | 0.00 | 0.05 | 0.01 | 0.911 | 0.528 | 101.72 | 7.3 |
| 19.5 | 0.54 | 0.56 | 0.53 | -0.03 | 0.01 | 0.00 | 0.90 | 0.93 | 1.01 | -0.02 | 0.01 | 0.01 | 0.905 | 0.525 | 103.70 | 7.3 |
| 20.0 | 0.54 | 0.58 | 0.45 | 0.00 | 0.04 | -0.02 | 0.89 | 0.90 | 1.00 | -0.02 | 0.01 | 0.00 | 0.893 | 0.521 | 105.67 | 7.4 |
| 20.5 | 0.56 | 0.57 | 0.46 | -0.01 | 0.02 | 0.01 | 0.86 | 0.87 | 0.92 | -0.01 | 0.00 | -0.02 | 0.883 | 0.499 | 103.76 | 7.0 |
| 21.0 | 0.59 | 0.57 | 0.43 | -0.01 | 0.02 | 0.02 | 0.88 | 0.92 | 0.91 | 0.01 | 0.01 | 0.02 | 0.888 | 0.509 | 108.32 | 7.2 |
| 21.5 | 0.57 | 0.61 | 0.53 | -0.05 | 0.04 | -0.01 | 0.92 | 0.89 | 0.96 | -0.01 | -0.02 | 0.02 | 0.909 | 0.506 | 110.32 | 6.8 |
| 22.0 | 0.41 | 0.25 | 0.25 | 0.07 | 0.02 | 0.02 | 0.92 | 0.96 | 0.91 | -0.01 | 0.03 | 0.01 | 0.800 | 0.581 | 129.53 | 10.7 |
| 22.5 | 0.35 | 0.35 | 0.29 | 0.02 | 0.01 | 0.02 | 0.91 | 0.83 | 0.79 | 0.04 | 0.01 | 0.01 | 0.786 | 0.537 | 122.48 | 9.7 |
| 23.0 | 0.31 | 0.32 | 0.29 | -0.01 | 0.00 | 0.00 | 0.80 | 0.80 | 0.73 | 0.03 | 0.05 | -0.01 | 0.756 | 0.514 | 119.87 | 9.7 |
| 23.5 | 0.27 | 0.24 | 0.28 | -0.02 | -0.03 | 0.00 | 0.74 | 0.73 | 0.71 | 0.01 | -0.02 | 0.00 | 0.721 | 0.506 | 120.46 | 10.4 |
| 24.0 | 0.26 | 0.23 | 0.26 | -0.01 | 0.02 | 0.00 | 0.66 | 0.62 | 0.61 | -0.02 | 0.01 | 0.00 | 0.682 | 0.463 | 112.61 | 10.4 |
| 24.5 | 0.25 | 0.32 | 0.30 | 0.00 | 0.02 | -0.01 | 0.59 | 0.59 | 0.59 | 0.01 | 0.01 | 0.00 | 0.689 | 0.428 | 106.20 | 9.2 |
| 25.0 | 0.28 | 0.30 | 0.27 | 0.00 | 0.00 | 0.00 | 0.52 | 0.55 | 0.57 | -0.01 | 0.00 | -0.02 | 0.670 | 0.408 | 103.37 | 9.3 |

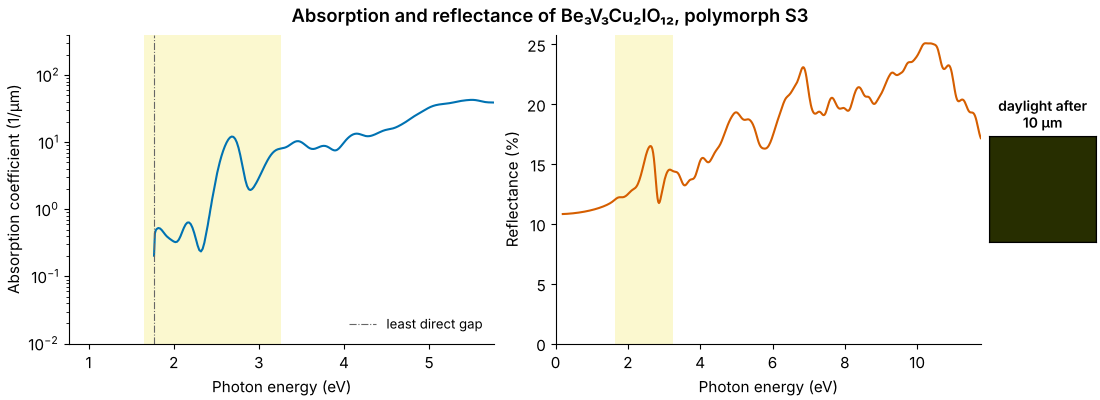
The absorption coefficient of the mean permittivity (left), and the reflectance face on as a mean over polarisations, smoothed by 0.05 eV (middle), moved up by 0.76 eV to HSE06's gap. Yellow marks the visible range. The square is the colour of daylight after 10 µm of the crystal, with no loss to reflection.

Daylight that has passed 10 µm of the crystal has the CIELAB coordinates L* 17, a* -11, b* 29, which is dark yellow-green. With no shift it has L* 0, a* 0, b* 0, which is black. Daylight and the eye are the CIE's standards, D65 and the observer of 1931.

These are the most prominent peaks of the mean ε₂ between bands below 12 eV, after smoothing by 0.1 eV. The shares are those of the transitions within 0.25 eV of each, by the shells on which they start and end.

| Energy (eV) | ε₂ | Largest shares |
| --- | --- | --- |
| 2.66 | 1.34 | I p → Cu d 37%, I p → V d 13% and O p → Cu d 11% |
| 3.42 | 1.15 | I p → V d 28%, O p → Cu d 19% and O p → V d 12% |
| 5.36 | 3.28 | O p → V d 48%, O p → O p 13% and Cu d → V d 9% |
| 6.78 | 4.61 | O p → V d 41%, O p → O p 15% and Cu d → V d 11% |

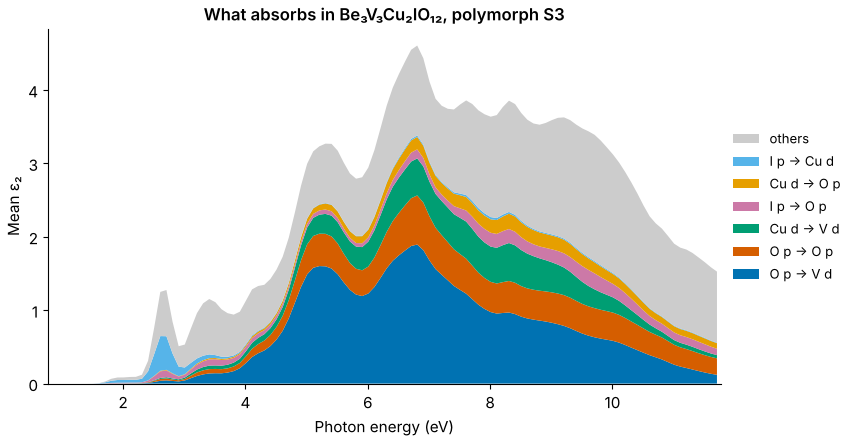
The mean ε₂, moved up by 0.76 eV to HSE06's gap, smoothed by 0.1 eV and split by the shells on which its transitions start and end. The shares are those at the coarser mesh's points, by the states' weights in the atoms' spheres.

#### Energy loss and films

A fast electron loses energy in proportion to −Im(1/ε), which peaks at a plasmon, where ε₁ passes through zero. A peak at which ε₁ stays far from zero comes from transitions between bands, and the main plasmon can lie above the range shown. Local fields, which are left out, move such peaks, and transitions above 30 eV count here only by their static part. The curve is highest near the end of its range, and isn't reliable there, since local fields can damp such a rise strongly and the calculated bands are running out.

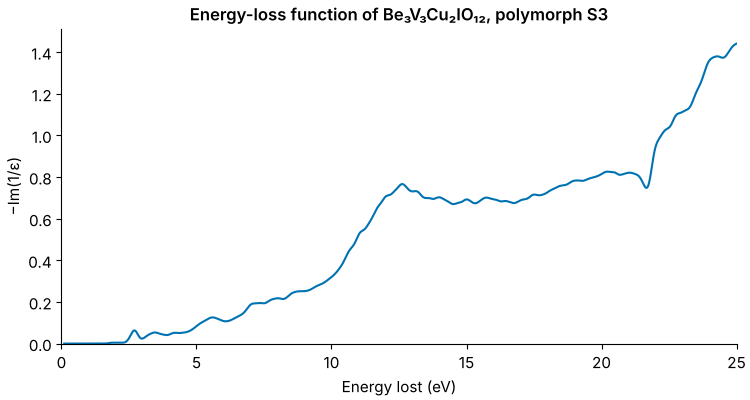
The loss function of the mean permittivity, as fast electrons would see it at small angles, moved up by 0.76 eV to HSE06's gap, smoothed by 0.1 eV.

A free-standing film of thickness d passes the share |(1 − r²) e^(iδ) / (1 − r² e^(2iδ))|² of the light, with r = (√ε − 1)/(√ε + 1) and δ = 2π √ε d/λ. The table gives it in %, for the mean permittivity.

| Wavelength (nm) | 50 nm | 200 nm | 1000 nm |
| --- | --- | --- | --- |
| 193 | 3.6 | 0.0 | 0.0 |
| 248 | 14.6 | 0.1 | 0.0 |
| 355 | 41.6 | 9.8 | 0.0 |
| 405 | 48.7 | 32.5 | 1.0 |
| 486 | 41.7 | 25.3 | 0.2 |
| 589 | 62.8 | 55.9 | 49.1 |
| 656 | 67.4 | 67.8 | 45.8 |
| 1064 | 84.7 | 78.4 | 81.7 |
| 1550 | 92.0 | 64.2 | 65.4 |
| 2500 | 96.8 | 72.0 | 66.3 |

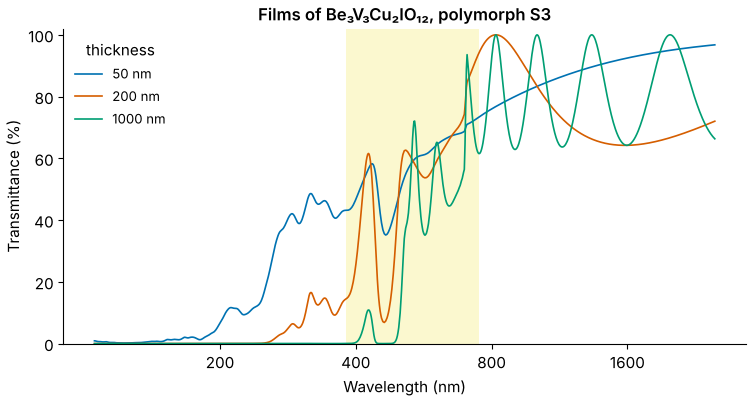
The transmittance of free-standing films of fine grains, with their interference fringes, moved up by 0.76 eV to HSE06's gap. Yellow marks the visible range.

#### Refractive index

Under the gap the principal indices are the roots of the tensor's eigenvalues, and the birefringence is the greatest less the least. The lattice's part, which lowers the index in the infrared, is left out.

| Wavelength (nm) | Least | Middle | Greatest | Mean | Birefringence |
| --- | --- | --- | --- | --- | --- |
| 1064 | 1.938 | 1.970 | 2.129 | 2.012 | 0.191 |
| 1550 | 1.924 | 1.954 | 2.104 | 1.994 | 0.179 |
| 2500 | 1.917 | 1.946 | 2.091 | 1.985 | 0.174 |
| 5000 | 1.914 | 1.942 | 2.086 | 1.981 | 0.172 |

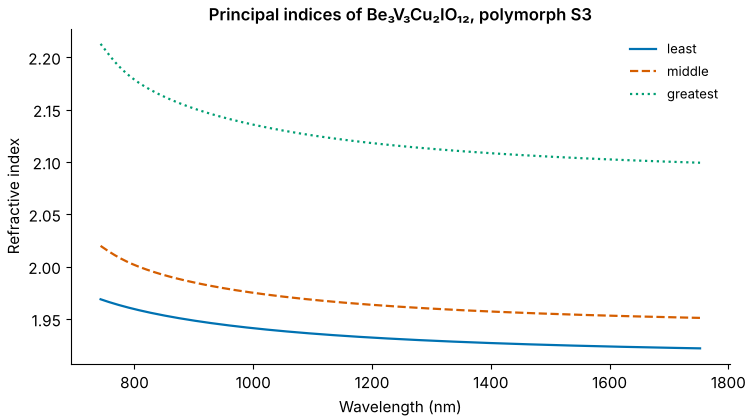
The three principal refractive indices where the crystal doesn't absorb by direct transitions, moved up by 0.76 eV to HSE06's gap. The lattice's part is left out.

Up to 1.33 eV the mean permittivity fits Sellmeier's form n² = 3.0076 + 0.9162 λ²/(λ² − 0.14259), with λ in µm, and misses by 1.2e-04 as a root mean square. From it come the group index, n − λ dn/dλ, and the dispersion of the group velocity, λ³/(2πc²) d²n/dλ². The lattice's part, which turns the dispersion negative in the infrared, is left out.

| Wavelength (nm) | Index | Group index | Dispersion (fs²/mm) |
| --- | --- | --- | --- |
| 1064 | 2.014 | 2.089 | 500 |
| 1550 | 1.995 | 2.026 | 274 |
| 2500 | 1.986 | 1.997 | 151 |

#### As a solar absorber

A film of thickness d with a mirror behind it absorbs the share 1 − exp(−2αd) of each energy in the standard spectrum AM1.5G (ASTM G173, 1000 W/m²), which gives its short-circuit current J. Its dark current is taken as the emission of a perfect absorber with its gap of 1.7558 eV, without spin–orbit coupling, at 300 K: J₀ = 2πq (kT)³ (x² + 2x + 2) exp(−x)/(h³c²) = 4.15e-24 mA/cm², with q the electron's charge and x the gap over kT. So a weak edge lowers the current, and isn't allowed to raise the open-circuit voltage, V = kT ln(J/J₀ + 1)/q. The efficiency is the greatest power on the diode's curve, J × V × the fill factor, over the sunlight's. All the sunlight above the gap would give 20.9 mA/cm² and 28.0%, which is Shockley and Queisser's limit. Defects, reflection and transport are left out.

| Thickness (nm) | J (mA/cm²) | Share of the light above the gap (%) | V (V) | Fill factor | Efficiency (%) |
| --- | --- | --- | --- | --- | --- |
| 50 | 3.64 | 17 | 1.425 | 0.910 | 4.7 |
| 100 | 5.68 | 27 | 1.437 | 0.911 | 7.4 |
| 200 | 7.99 | 38 | 1.446 | 0.911 | 10.5 |
| 500 | 11.50 | 55 | 1.455 | 0.912 | 15.3 |
| 1000 | 14.74 | 71 | 1.461 | 0.912 | 19.6 |
| 2000 | 17.95 | 86 | 1.467 | 0.912 | 24.0 |
| 5000 | 20.23 | 97 | 1.470 | 0.913 | 27.1 |

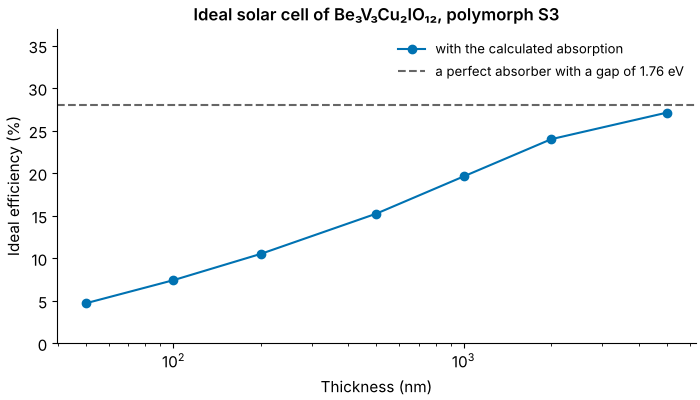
An ideal solar cell's efficiency against the film's thickness, with two passes of the light and a perfect absorber's dark current.

#### Error bars

Each value was found again from the coarser mesh's spectrum, and with the gap raised by its own error bar. Its error bar is the root of the sum of the two changes' squares. That covers the sampling of the Brillouin zone alone. The last column has each value with r²SCAN+rVV10+U's own gap, and so shows how much it hangs on the functional. Neither covers excitons, local fields or the lattice's motion.

|  | Finer mesh | Coarser mesh | Gap raised by its error bar | ± | With no shift |
| --- | --- | --- | --- | --- | --- |
| Mean electronic permittivity after the shift | 3.924 | 3.934 | 3.911 | 0.017 | 4.317 |
| Least principal permittivity | 3.660 | 3.682 | 3.649 | 0.024 | 3.981 |
| Greatest principal permittivity | 4.344 | 4.358 | 4.328 | 0.021 | 4.846 |
| Mean index at 1064 nm | 2.0121 | 2.0146 | 2.0081 | 0.0047 | – |
| Birefringence at 1064 nm without local fields | 0.1910 | 0.1874 | 0.1892 | 0.0040 | – |
| Energy at which absorption first reaches 1 per µm (eV) | 2.431 | 2.431 | 2.460 | 0.029 | 1.696 |
| Absorption 0.5 eV above the least direct gap (1/µm) | 0.33 | 0.32 | 0.33 | 0.01 | 0.21 |
| Absorption 1 eV above the least direct gap (1/µm) | 7.59 | 8.17 | 7.66 | 0.59 | 5.37 |
| Ideal solar efficiency of a 500 nm film (%) | 15.26 | 14.61 | 14.99 | 0.70 | 17.56 |
| Ideal solar efficiency of a 2 µm film (%) | 24.01 | 23.15 | 23.63 | 0.94 | 25.19 |
| Solar limit of a perfect absorber with the same gap (%) | 28.02 | 28.02 | 27.42 | 0.60 | 31.53 |
| Reflectance at 589 nm (%) | 12.83 | 12.92 | 12.71 | 0.16 | 11.80 |

The error bar of HSE06's gaps is the 0.0297 eV between its two meshes, and covers the mesh alone.

#### Limits

The shift rests on HSE06. Another hybrid can give another gap, which the error bars don't cover.

Local fields differ between the axes, so they can change the birefringence by far more than its error bar here. A self-consistent response to a field includes them, and this spectrum doesn't.

Gaussians at a few k-points give the absorption just above the edge as separate bumps, and what they spill under the least direct gap is cut from ε₂ but kept in ε₁. So the onset and any thin film's efficiency are rough.

Transitions within an open shell (d–d or f–f), which are weak but can set a crystal's colour, aren't described by independent electrons. Nor are the multiplets and the pull of a hole left in such a shell, so an edge that starts on one is rough.



Further known sources of error: the limited number of empty bands.

## Carrier masses of Be3V3Cu2IO12 (S3)

The bands are VASP's, in r²SCAN, with a Hubbard U where the polymorph has one.

The values are those of state S3, which stands for the polymorph.

### The bands

The cell, in Å, is the one relaxed in r²SCAN+rVV10, with 42 atoms. Tensors below are in its Cartesian frame, directions in square brackets are the nearest short multiples of its vectors, within 8°, and k-points are fractions of its reciprocal vectors.

```
    8.1127     0.0220    -0.0008
    0.4374     8.3391     0.0039
    0.3370     0.2410     9.0837
```

The density was found in r²SCAN+U without spin–orbit coupling, in VASP, with plane waves to 500 eV on a 3×3×3 mesh. rVV10, which serves the forces, is left out. U − J is 3.4 eV on Cu d, as fixed by matching HSE06's moment in this compound. The moments were started opposed, as in the lowest of the calculated orders that fit this cell, and the cell ended with 2.0 μB. That state is kept at every temperature. That parts the two spins' edges by 78 meV for holes and 307 meV for electrons. Once heat disorders the moments both spins would count alike, which can double a band's effective density of states and add up to (k/e) ln 2 to the size of its Seebeck coefficient.

VASP printed these iterations, with the energy, its change and the residuals:

```
       N       E                     dE             d eps       ncg     rms          rms(c)
DAV:   1     0.893322847321E+04    0.89332E+04   -0.13849E+05 12560   0.201E+03
DAV:   2     0.190419366402E+04   -0.70290E+04   -0.66541E+04 15040   0.107E+03
DAV:   3    -0.621590289182E+02   -0.19664E+04   -0.18096E+04 20544   0.725E+02
DAV:   4    -0.575893319993E+03   -0.51373E+03   -0.48209E+03 21584   0.485E+02
DAV:   5    -0.651617873769E+03   -0.75725E+02   -0.74475E+02 20816   0.217E+02
DAV:   6    -0.661152403370E+03   -0.95345E+01   -0.94370E+01 21728   0.611E+01    0.681E+01
DAV:   7    -0.457608806253E+03    0.20354E+03   -0.12704E+02 20328   0.149E+02    0.384E+01
DAV:   8    -0.456075953157E+03    0.15329E+01   -0.15745E+02 21664   0.112E+02    0.434E+01
DAV:   9    -0.446781288098E+03    0.92947E+01   -0.33297E+01 20918   0.733E+01    0.291E+01
DAV:  10    -0.446670461159E+03    0.11083E+00   -0.33383E+00 21008   0.114E+01    0.274E+01
DAV:  11    -0.451193812688E+03   -0.45234E+01   -0.67885E+00 21216   0.355E+01    0.246E+01
DAV:  12    -0.446788707294E+03    0.44051E+01   -0.34580E+00 21520   0.393E+01    0.991E+00
DAV:  13    -0.446639182780E+03    0.14952E+00   -0.10824E+00 19240   0.992E+00    0.776E+00
DAV:  14    -0.446565876881E+03    0.73306E-01   -0.26636E-01 20872   0.432E+00    0.682E+00
DAV:  15    -0.446467535984E+03    0.98341E-01   -0.16135E-01 21248   0.308E+00    0.467E+00
DAV:  16    -0.446444715402E+03    0.22821E-01   -0.26000E-02 21784   0.185E+00    0.387E+00
DAV:  17    -0.446378380092E+03    0.66335E-01   -0.80488E-02 21136   0.256E+00    0.239E+00
DAV:  18    -0.446351904477E+03    0.26476E-01   -0.57604E-02 21024   0.234E+00    0.965E-01
DAV:  19    -0.446346901868E+03    0.50026E-02   -0.10238E-02 21064   0.110E+00    0.479E-01
DAV:  20    -0.446345714540E+03    0.11873E-02   -0.26460E-03 19072   0.495E-01    0.271E-01
DAV:  21    -0.446345276179E+03    0.43836E-03   -0.28211E-03 20120   0.504E-01    0.628E-02
DAV:  22    -0.446345212418E+03    0.63761E-04   -0.18187E-04  9712   0.237E-01    0.710E-02
DAV:  23    -0.446345241146E+03   -0.28728E-04   -0.77434E-05  8040   0.182E-01    0.382E-02
DAV:  24    -0.446345259060E+03   -0.17914E-04   -0.56535E-05  7872   0.114E-01    0.429E-02
DAV:  25    -0.446345255177E+03    0.38826E-05   -0.42107E-05  7776   0.122E-01
   1 F= -.44634526E+03 E0= -.44634526E+03  d E =-.968921E-17  mag=     2.0000
```

Transport needs the bands' slopes within a few kT of each edge, which a uniform mesh smooths over where a valley is narrow. So the levels were found on a 6×6×6 mesh. No band bends sharply enough near an edge to need a finer spacing there. The mesh has 112 distinct k-points. 10 valence and 14 conduction levels come within 1.2 eV of the edges, and BoltzTraP2 fitted each by a Fourier series that reaches 101 Å in real space. The density, the levels and the fit took 11537 s on 16 CPUs (AMD EPYC).

These are the levels in eV that VASP returned at those k-points, beginning with the nearest to either edge. V1 is the highest valence level and C1 the lowest conduction level.

| k | V3 | V2 | V1 | C1 | C2 | C3 |
| --- | --- | --- | --- | --- | --- | --- |
| (0, 0.5, 0.5) | 1.5476 | 1.6701 | 1.7553 | 2.7618 | 2.9413 | 3.0781 |
| (0.5, 0, 0) | 1.5121 | 1.7024 | 1.7799 | 2.8353 | 2.9647 | 3.0799 |
| (0, 0.333, 0.5) | 1.5464 | 1.6725 | 1.7580 | 2.7625 | 2.9420 | 3.0756 |
| (0.5, 0, 0.167) | 1.5103 | 1.6988 | 1.7787 | 2.8316 | 2.9589 | 3.0796 |
| (0, 0.167, 0.5) | 1.5438 | 1.6779 | 1.7639 | 2.7638 | 2.9442 | 3.0709 |
| (0.333, 0, 0) | 1.5238 | 1.7001 | 1.7778 | 2.8211 | 2.9589 | 3.0773 |
| (0, 0, 0.5) | 1.5424 | 1.6810 | 1.7673 | 2.7645 | 2.9457 | 3.0687 |
| (0.333, 0, 0.167) | 1.5203 | 1.6958 | 1.7768 | 2.8183 | 2.9497 | 3.0779 |
| (0.333, 0, −0.167) | 1.5228 | 1.6975 | 1.7763 | 2.8165 | 2.9603 | 3.0762 |
| (0.5, 0, 0.333) | 1.5066 | 1.6917 | 1.7761 | 2.8237 | 2.9478 | 3.0793 |
| (0, 0.333, 0.333) | 1.5499 | 1.6749 | 1.7582 | 2.7662 | 2.9431 | 3.0759 |
| (0, 0.167, 0.333) | 1.5476 | 1.6820 | 1.7652 | 2.7666 | 2.9455 | 3.0714 |
| (0.5, 0, 0.5) | 1.5047 | 1.6881 | 1.7749 | 2.8194 | 2.9425 | 3.0791 |
| (0, 0.5, 0.333) | 1.5508 | 1.6697 | 1.7539 | 2.7672 | 2.9398 | 3.0774 |
| (0.333, 0, 0.333) | 1.5156 | 1.6889 | 1.7744 | 2.8103 | 2.9424 | 3.0774 |
| (0.333, 0, −0.333) | 1.5182 | 1.6907 | 1.7740 | 2.8086 | 2.9529 | 3.0758 |
| (0, 0, 0.333) | 1.5461 | 1.6839 | 1.7680 | 2.7679 | 2.9445 | 3.0687 |
| (0.167, 0, 0) | 1.5462 | 1.6952 | 1.7733 | 2.7924 | 2.9469 | 3.0719 |
| (0, 0.333, −0.333) | 1.5494 | 1.6709 | 1.7561 | 2.7686 | 2.9380 | 3.0745 |
| (0.333, 0, 0.5) | 1.5145 | 1.6864 | 1.7730 | 2.8052 | 2.9442 | 3.0765 |
| (0, 0.167, −0.333) | 1.5471 | 1.6779 | 1.7632 | 2.7689 | 2.9403 | 3.0702 |
| (0.167, 0, 0.167) | 1.5417 | 1.6911 | 1.7724 | 2.7895 | 2.9416 | 3.0725 |
| (0.5, 0.167, 0.167) | 1.5121 | 1.6933 | 1.7722 | 2.8285 | 2.9589 | 3.0803 |
| (0.167, 0, −0.167) | 1.5443 | 1.6930 | 1.7719 | 2.7884 | 2.9515 | 3.0709 |
| (0.5, 0.167, 0) | 1.5136 | 1.6932 | 1.7719 | 2.8337 | 2.9629 | 3.0792 |
| (0.333, 0.167, 0.167) | 1.5200 | 1.6909 | 1.7711 | 2.8176 | 2.9471 | 3.0771 |
| (0, 0, 0) | 1.5570 | 1.6926 | 1.7709 | 2.7779 | 2.9407 | 3.0691 |
| (0.333, 0.167, 0) | 1.5231 | 1.6917 | 1.7705 | 2.8213 | 2.9538 | 3.0752 |
| (0.333, −0.167, −0.167) | 1.5260 | 1.6923 | 1.7704 | 2.8127 | 2.9629 | 3.0792 |
| (0.5, 0.167, 0.333) | 1.5088 | 1.6878 | 1.7704 | 2.8204 | 2.9489 | 3.0806 |
| (0.167, 0, 0.333) | 1.5352 | 1.6849 | 1.7703 | 2.7821 | 2.9411 | 3.0722 |
| (0.333, −0.167, 0) | 1.5267 | 1.6913 | 1.7703 | 2.8191 | 2.9601 | 3.0791 |
| (0.167, 0, −0.333) | 1.5379 | 1.6868 | 1.7700 | 2.7812 | 2.9507 | 3.0705 |
| (0.333, 0.167, 0.333) | 1.5156 | 1.6852 | 1.7700 | 2.8089 | 2.9415 | 3.0780 |
| (0, 0, 0.167) | 1.5533 | 1.6896 | 1.7698 | 2.7747 | 2.9420 | 3.0690 |
| (0.5, 0.167, −0.167) | 1.5117 | 1.6875 | 1.7697 | 2.8313 | 2.9564 | 3.0783 |
| (0.167, 0, 0.5) | 1.5333 | 1.6828 | 1.7692 | 2.7779 | 2.9457 | 3.0712 |
| (0.333, 0.167, −0.167) | 1.5219 | 1.6868 | 1.7687 | 2.8169 | 2.9544 | 3.0743 |
| (0.167, 0.5, 0.5) | 1.5380 | 1.6691 | 1.7536 | 2.7731 | 2.9426 | 3.0791 |
| (0.333, −0.167, −0.333) | 1.5216 | 1.6875 | 1.7684 | 2.8046 | 2.9556 | 3.0786 |
| (0.333, 0.167, 0.5) | 1.5144 | 1.6803 | 1.7683 | 2.8041 | 2.9425 | 3.0772 |
| (0.5, 0.167, 0.5) | 1.5069 | 1.6821 | 1.7682 | 2.8173 | 2.9429 | 3.0797 |
| (0.167, 0.167, 0.167) | 1.5418 | 1.6873 | 1.7680 | 2.7898 | 2.9398 | 3.0725 |
| (0.167, −0.333, 0.5) | 1.5380 | 1.6726 | 1.7561 | 2.7738 | 2.9447 | 3.0773 |
| (0.333, −0.167, 0.167) | 1.5231 | 1.6856 | 1.7678 | 2.8180 | 2.9497 | 3.0782 |
| (0.5, 0.167, −0.333) | 1.5084 | 1.6820 | 1.7678 | 2.8231 | 2.9464 | 3.0785 |
| (0.333, 0.167, −0.333) | 1.5176 | 1.6811 | 1.7677 | 2.8084 | 2.9488 | 3.0753 |
| (0, 0.167, 0.167) | 1.5546 | 1.6861 | 1.7660 | 2.7742 | 2.9429 | 3.0713 |
| (0.167, 0.167, 0.333) | 1.5356 | 1.6823 | 1.7674 | 2.7814 | 2.9406 | 3.0734 |
| (0.167, −0.167, −0.167) | 1.5465 | 1.6887 | 1.7673 | 2.7860 | 2.9543 | 3.0747 |
| (0.167, 0.167, 0) | 1.5459 | 1.6882 | 1.7672 | 2.7939 | 2.9420 | 3.0710 |
| (0.167, −0.167, 0) | 1.5481 | 1.6877 | 1.7670 | 2.7919 | 2.9480 | 3.0749 |
| (0.167, 0.333, 0.5) | 1.5359 | 1.6717 | 1.7584 | 2.7749 | 2.9416 | 3.0767 |
| (0.167, 0.167, 0.5) | 1.5335 | 1.6783 | 1.7663 | 2.7772 | 2.9434 | 3.0727 |
| (0.167, −0.333, −0.333) | 1.5422 | 1.6755 | 1.7576 | 2.7756 | 2.9510 | 3.0784 |
| (0, 0.333, 0.167) | 1.5565 | 1.6757 | 1.7567 | 2.7758 | 2.9402 | 3.0750 |
| (0.333, −0.167, 0.5) | 1.5179 | 1.6818 | 1.7659 | 2.8027 | 2.9457 | 3.0777 |
| (0.167, 0.167, −0.167) | 1.5438 | 1.6841 | 1.7658 | 2.7899 | 2.9448 | 3.0702 |
| (0.167, −0.167, −0.333) | 1.5403 | 1.6846 | 1.7657 | 2.7784 | 2.9531 | 3.0740 |
| (0.167, 0.5, −0.333) | 1.5417 | 1.6688 | 1.7534 | 2.7761 | 2.9459 | 3.0790 |
| (0.333, −0.167, 0.333) | 1.5186 | 1.6808 | 1.7656 | 2.8096 | 2.9426 | 3.0775 |
| (0.167, −0.167, 0.5) | 1.5357 | 1.6796 | 1.7638 | 2.7763 | 2.9459 | 3.0733 |
| (0.167, 0.167, −0.333) | 1.5376 | 1.6792 | 1.7654 | 2.7815 | 2.9455 | 3.0711 |
| (0, 0.167, 0) | 1.5579 | 1.6861 | 1.7653 | 2.7792 | 2.9389 | 3.0707 |
| (0, 0.167, −0.167) | 1.5542 | 1.6820 | 1.7638 | 2.7766 | 2.9376 | 3.0702 |
| (0.167, −0.167, 0.167) | 1.5436 | 1.6827 | 1.7649 | 2.7904 | 2.9405 | 3.0743 |
| (0, 0.5, 0.167) | 1.5572 | 1.6689 | 1.7512 | 2.7780 | 2.9366 | 3.0762 |
| (0, 0.333, −0.167) | 1.5561 | 1.6717 | 1.7545 | 2.7784 | 2.9349 | 3.0738 |
| (0.167, −0.167, 0.333) | 1.5373 | 1.6787 | 1.7632 | 2.7824 | 2.9396 | 3.0734 |
| (0.167, 0.333, −0.333) | 1.5395 | 1.6704 | 1.7571 | 2.7792 | 2.9428 | 3.0751 |
| (0.167, 0.333, 0.333) | 1.5379 | 1.6745 | 1.7581 | 2.7809 | 2.9388 | 3.0762 |
| (0.167, 0.5, 0.333) | 1.5398 | 1.6689 | 1.7517 | 2.7811 | 2.9381 | 3.0775 |
| (0, 0.333, 0) | 1.5596 | 1.6741 | 1.7548 | 2.7819 | 2.9360 | 3.0740 |
| (0.167, −0.333, 0.333) | 1.5395 | 1.6705 | 1.7540 | 2.7819 | 2.9383 | 3.0760 |
| (0, 0.5, 0) | 1.5604 | 1.6686 | 1.7498 | 2.7834 | 2.9350 | 3.0755 |
| (0.333, −0.333, −0.167) | 1.5279 | 1.6770 | 1.7576 | 2.8094 | 2.9596 | 3.0804 |
| (0.5, 0.333, 0.167) | 1.5150 | 1.6773 | 1.7575 | 2.8258 | 2.9553 | 3.0795 |
| (0.333, 0.333, 0.333) | 1.5184 | 1.6746 | 1.7573 | 2.8069 | 2.9403 | 3.0790 |
| (0.167, −0.333, −0.167) | 1.5479 | 1.6762 | 1.7571 | 2.7851 | 2.9513 | 3.0781 |
| (0.333, −0.333, −0.333) | 1.5241 | 1.6757 | 1.7570 | 2.8000 | 2.9543 | 3.0812 |
| (0.333, 0.333, 0.167) | 1.5221 | 1.6769 | 1.7569 | 2.8169 | 2.9438 | 3.0765 |
| (0.333, 0.333, 0.5) | 1.5175 | 1.6709 | 1.7569 | 2.8005 | 2.9418 | 3.0795 |
| (0.5, 0.333, 0.333) | 1.5124 | 1.6753 | 1.7569 | 2.8166 | 2.9479 | 3.0815 |
| (0.167, 0.333, 0.167) | 1.5436 | 1.6761 | 1.7566 | 2.7912 | 2.9372 | 3.0742 |
| (0.5, 0.333, 0) | 1.5161 | 1.6752 | 1.7566 | 2.8317 | 2.9577 | 3.0773 |
| (0.333, 0.333, 0) | 1.5248 | 1.6753 | 1.7561 | 2.8203 | 2.9490 | 3.0745 |
| (0.333, 0.333, −0.333) | 1.5201 | 1.6694 | 1.7561 | 2.8045 | 2.9466 | 3.0774 |
| (0.333, −0.333, 0) | 1.5284 | 1.6747 | 1.7560 | 2.8177 | 2.9561 | 3.0786 |
| (0.333, 0.333, −0.167) | 1.5238 | 1.6716 | 1.7557 | 2.8144 | 2.9502 | 3.0749 |
| (0.167, 0.333, −0.167) | 1.5452 | 1.6719 | 1.7554 | 2.7893 | 2.9413 | 3.0732 |
| (0.5, 0.333, 0.5) | 1.5109 | 1.6712 | 1.7553 | 2.8132 | 2.9431 | 3.0812 |
| (0.167, 0.333, 0) | 1.5473 | 1.6748 | 1.7552 | 2.7952 | 2.9385 | 3.0728 |
| (0.167, −0.333, 0) | 1.5495 | 1.6741 | 1.7551 | 2.7930 | 2.9449 | 3.0769 |
| (0.5, 0.333, −0.167) | 1.5145 | 1.6712 | 1.7550 | 2.8290 | 2.9526 | 3.0771 |
| (0.167, 0.5, −0.167) | 1.5472 | 1.6683 | 1.7514 | 2.7868 | 2.9449 | 3.0772 |
| (0.333, −0.333, 0.5) | 1.5208 | 1.6721 | 1.7548 | 2.7987 | 2.9458 | 3.0801 |
| (0.5, 0.333, −0.333) | 1.5119 | 1.6692 | 1.7543 | 2.8197 | 2.9453 | 3.0790 |
| (0.333, −0.333, 0.167) | 1.5251 | 1.6711 | 1.7538 | 2.8173 | 2.9470 | 3.0776 |
| (0.167, −0.333, 0.167) | 1.5453 | 1.6713 | 1.7535 | 2.7917 | 2.9383 | 3.0759 |
| (0.333, −0.333, 0.333) | 1.5213 | 1.6698 | 1.7532 | 2.8075 | 2.9420 | 3.0782 |
| (0.333, 0.5, −0.333) | 1.5233 | 1.6672 | 1.7511 | 2.8002 | 2.9494 | 3.0806 |
| (0.333, 0.5, 0.5) | 1.5204 | 1.6672 | 1.7506 | 2.7977 | 2.9435 | 3.0811 |
| (0.333, 0.5, −0.167) | 1.5266 | 1.6671 | 1.7504 | 2.8105 | 2.9527 | 3.0780 |
| (0.167, 0.5, 0.167) | 1.5453 | 1.6684 | 1.7497 | 2.7922 | 2.9368 | 3.0759 |
| (0.167, 0.5, 0) | 1.5490 | 1.6681 | 1.7495 | 2.7948 | 2.9403 | 3.0757 |
| (0.333, 0.5, 0) | 1.5272 | 1.6671 | 1.7493 | 2.8187 | 2.9501 | 3.0760 |
| (0.333, 0.5, 0.333) | 1.5210 | 1.6673 | 1.7493 | 2.8063 | 2.9406 | 3.0791 |
| (0.5, 0.5, 0) | 1.5170 | 1.6665 | 1.7493 | 2.8313 | 2.9544 | 3.0762 |
| (0.5, 0.5, 0.167) | 1.5159 | 1.6665 | 1.7492 | 2.8266 | 2.9514 | 3.0777 |
| (0.5, 0.5, 0.333) | 1.5137 | 1.6664 | 1.7492 | 2.8165 | 2.9456 | 3.0807 |
| (0.5, 0.5, 0.5) | 1.5126 | 1.6663 | 1.7492 | 2.8113 | 2.9429 | 3.0822 |
| (0.333, 0.5, 0.167) | 1.5245 | 1.6672 | 1.7487 | 2.8169 | 2.9438 | 3.0766 |

BoltzTraP2 returned 1.7799 eV for the valence band's top and 2.7618 eV for the conduction band's bottom. Their difference is a gap of 0.982 eV, against 0.483 eV in the run that relaxed the cell, which had rVV10 and other settings, and no Hubbard term. The gap is left as it is, with no hybrid's correction.

A series can swing between its points, so 40 further k-points beside the edges were calculated and kept out of the fit:

| k | V1 calculated | V1 fitted | C1 calculated | C1 fitted |
| --- | --- | --- | --- | --- |
| (0.005, −0.012, 0.493) | 1.7672 | 1.7673 | 2.7645 | 2.7645 |
| (−0.026, −0.009, −0.481) | 1.7673 | 1.7674 | 2.7649 | 2.7649 |
| (−0.016, 0.032, 0.453) | 1.7672 | 1.7673 | 2.7648 | 2.7648 |
| (−0.068, 0.059, −0.462) | 1.7668 | 1.7668 | 2.7671 | 2.7671 |
| (0.005, 0.155, 0.493) | 1.7644 | 1.7644 | 2.7639 | 2.7639 |
| (−0.026, 0.158, −0.481) | 1.7639 | 1.7639 | 2.7644 | 2.7644 |
| (−0.016, 0.199, 0.453) | 1.7630 | 1.7630 | 2.7636 | 2.7636 |
| (−0.068, 0.226, −0.462) | 1.7608 | 1.7608 | 2.7662 | 2.7661 |
| (0.005, 0.322, 0.326) | 1.7586 | 1.7587 | 2.7666 | 2.7666 |
| (−0.026, 0.325, 0.352) | 1.7585 | 1.7585 | 2.7653 | 2.7653 |
| (−0.016, 0.365, 0.286) | 1.7566 | 1.7566 | 2.7687 | 2.7687 |
| (−0.068, 0.392, 0.371) | 1.7561 | 1.7561 | 2.7657 | 2.7657 |
| (0.005, 0.322, 0.493) | 1.7584 | 1.7585 | 2.7626 | 2.7626 |
| (−0.026, 0.325, −0.481) | 1.7578 | 1.7578 | 2.7631 | 2.7631 |
| (−0.016, 0.365, 0.453) | 1.7572 | 1.7572 | 2.7624 | 2.7624 |
| (−0.068, 0.392, −0.462) | 1.7554 | 1.7555 | 2.7648 | 2.7648 |
| (0.005, 0.488, 0.493) | 1.7553 | 1.7553 | 2.7618 | 2.7618 |
| (−0.026, 0.491, −0.481) | 1.7552 | 1.7552 | 2.7622 | 2.7622 |
| (−0.016, −0.468, 0.453) | 1.7552 | 1.7552 | 2.7624 | 2.7624 |
| (−0.068, −0.441, −0.462) | 1.7555 | 1.7555 | 2.7645 | 2.7644 |
| (0.338, −0.012, −0.007) | 1.7779 | 1.7778 | 2.8217 | 2.8217 |
| (0.307, −0.009, 0.019) | 1.7772 | 1.7771 | 2.8169 | 2.8169 |
| (0.317, 0.032, −0.047) | 1.7769 | 1.7768 | 2.8181 | 2.8182 |
| (0.265, 0.059, 0.038) | 1.7753 | 1.7753 | 2.8099 | 2.8099 |
| (0.338, −0.012, 0.159) | 1.7768 | 1.7768 | 2.8193 | 2.8193 |
| (0.307, −0.009, 0.185) | 1.7758 | 1.7758 | 2.8134 | 2.8134 |
| (0.317, 0.032, 0.12) | 1.7770 | 1.7769 | 2.8173 | 2.8173 |
| (0.265, 0.059, 0.205) | 1.7745 | 1.7745 | 2.8051 | 2.8051 |
| (0.338, −0.012, −0.174) | 1.7764 | 1.7763 | 2.8167 | 2.8167 |
| (0.307, −0.009, −0.148) | 1.7760 | 1.7759 | 2.8129 | 2.8129 |
| (0.317, 0.032, −0.214) | 1.7748 | 1.7748 | 2.8121 | 2.8121 |
| (0.265, 0.059, −0.129) | 1.7739 | 1.7739 | 2.8072 | 2.8072 |
| (−0.495, −0.012, −0.007) | 1.7799 | 1.7799 | 2.8353 | 2.8353 |
| (0.474, −0.009, 0.019) | 1.7798 | 1.7798 | 2.8349 | 2.8349 |
| (0.484, 0.032, −0.047) | 1.7794 | 1.7794 | 2.8348 | 2.8348 |
| (0.432, 0.059, 0.038) | 1.7786 | 1.7786 | 2.8325 | 2.8325 |
| (−0.495, −0.012, 0.159) | 1.7786 | 1.7786 | 2.8319 | 2.8319 |
| (0.474, −0.009, 0.185) | 1.7783 | 1.7783 | 2.8307 | 2.8307 |
| (0.484, 0.032, 0.12) | 1.7792 | 1.7792 | 2.8330 | 2.8330 |
| (0.432, 0.059, 0.205) | 1.7775 | 1.7775 | 2.8274 | 2.8273 |

Over all the bands, weighted by how near each level is to its edge, the root mean square miss is 0.0 meV. The series doesn't overshoot the calculated edges.

### Valleys and band edges

A valley is a minimum of a band's distance from the gap. Minima with a barrier of under 15 meV between them count as one valley, which is placed at a point of symmetry if it holds one, and its depth is that of its lowest point. These lie within 0.3 eV of their edge. Copies are those that symmetry makes, less any that are joined in that way, and more copies or bands hold more carriers at the same energy. Each band here holds one electron to a cell, since the two spins are counted apart.

| Carriers | k | Depth (eV) | Copies | Bands |
| --- | --- | --- | --- | --- |
| holes | (0.5, 0, 0) | 0.000 | 1 | 1 |
| holes | (0.5, 0, 0) | 0.078 | 1 | 1 |
| holes | (0, 0.5, 0) | 0.220 | 1 | 1 |
| electrons | (0, 0.5, 0.5) | 0.000 | 1 | 1 |
| electrons | (0, 0.5, 0) | 0.173 | 1 | 1 |

The highest valence band is 0.03 eV wide among the calculated points, and the lowest conduction band 0.07 eV.

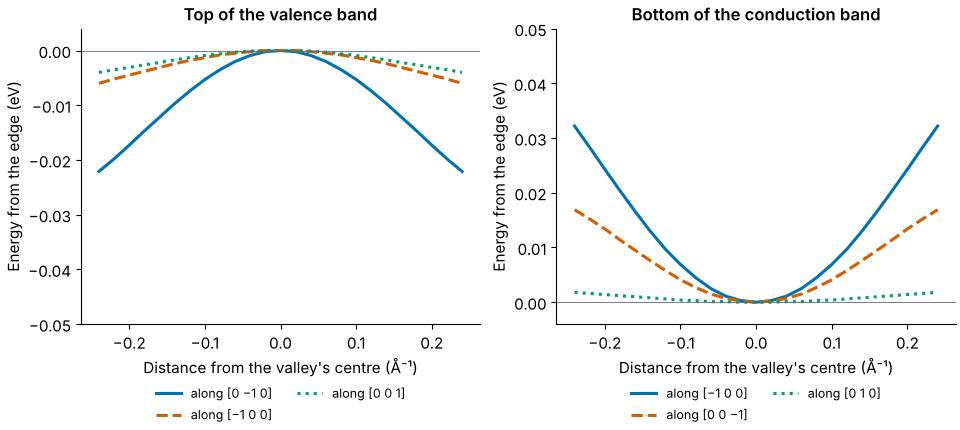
The interpolated bands of Be3V3Cu2IO12 (S3) near each edge, in r²SCAN+U, along the three principal axes of that side's conductivity. Thick lines are the band at the edge, and thin ones any of the next three that come into view. The two panels have their own scales.

The band at the holes' edge, in eV from that edge, through k = (0.5, 0, 0):

| Distance (Å⁻¹) | Along [0 −1 0] | Along [−1 0 0] | Along [0 0 1] |
| --- | --- | --- | --- |
| −0.24 | −0.0221 | −0.0060 | −0.0040 |
| −0.22 | −0.0198 | −0.0052 | −0.0035 |
| −0.20 | −0.0173 | −0.0045 | −0.0031 |
| −0.18 | −0.0147 | −0.0038 | −0.0026 |
| −0.16 | −0.0122 | −0.0031 | −0.0022 |
| −0.14 | −0.0097 | −0.0024 | −0.0017 |
| −0.12 | −0.0074 | −0.0018 | −0.0013 |
| −0.10 | −0.0053 | −0.0013 | −0.0009 |
| −0.08 | −0.0035 | −0.0008 | −0.0006 |
| −0.06 | −0.0020 | −0.0005 | −0.0003 |
| −0.04 | −0.0009 | −0.0002 | −0.0001 |
| −0.02 | −0.0002 | 0.0000 | 0.0000 |
| 0.00 | 0.0000 | 0.0000 | 0.0000 |
| 0.02 | −0.0002 | 0.0000 | 0.0000 |
| 0.04 | −0.0009 | −0.0002 | −0.0001 |
| 0.06 | −0.0020 | −0.0005 | −0.0003 |
| 0.08 | −0.0035 | −0.0008 | −0.0006 |
| 0.10 | −0.0053 | −0.0013 | −0.0009 |
| 0.12 | −0.0074 | −0.0018 | −0.0013 |
| 0.14 | −0.0097 | −0.0024 | −0.0017 |
| 0.16 | −0.0122 | −0.0031 | −0.0022 |
| 0.18 | −0.0147 | −0.0038 | −0.0026 |
| 0.20 | −0.0173 | −0.0045 | −0.0031 |
| 0.22 | −0.0198 | −0.0052 | −0.0035 |
| 0.24 | −0.0221 | −0.0060 | −0.0040 |

Its rise is its mean move away from the gap at ±0.04 Å⁻¹, and a parabola has m/mₑ = 3.81 eV Å² × k² over that rise. These masses are the fitted series' at this one point, and the next section's average over all the warm carriers.

| Along | Rise (meV) | Mass (mₑ) |
| --- | --- | --- |
| [0 −1 0] | 0.90 | 6.8 |
| [−1 0 0] | 0.20 | flat |
| [0 0 1] | 0.10 | flat |

The band at the electrons' edge, in eV from that edge, through k = (0, 0.5, 0.5):

| Distance (Å⁻¹) | Along [−1 0 0] | Along [0 0 −1] | Along [0 1 0] |
| --- | --- | --- | --- |
| −0.24 | 0.0322 | 0.0169 | 0.0018 |
| −0.22 | 0.0283 | 0.0152 | 0.0016 |
| −0.20 | 0.0243 | 0.0134 | 0.0014 |
| −0.18 | 0.0204 | 0.0114 | 0.0012 |
| −0.16 | 0.0166 | 0.0095 | 0.0010 |
| −0.14 | 0.0130 | 0.0076 | 0.0008 |
| −0.12 | 0.0097 | 0.0058 | 0.0006 |
| −0.10 | 0.0069 | 0.0041 | 0.0004 |
| −0.08 | 0.0045 | 0.0027 | 0.0003 |
| −0.06 | 0.0025 | 0.0015 | 0.0001 |
| −0.04 | 0.0011 | 0.0007 | 0.0001 |
| −0.02 | 0.0003 | 0.0002 | 0.0000 |
| 0.00 | 0.0000 | 0.0000 | 0.0000 |
| 0.02 | 0.0003 | 0.0002 | 0.0000 |
| 0.04 | 0.0011 | 0.0007 | 0.0001 |
| 0.06 | 0.0025 | 0.0015 | 0.0001 |
| 0.08 | 0.0045 | 0.0027 | 0.0003 |
| 0.10 | 0.0069 | 0.0041 | 0.0004 |
| 0.12 | 0.0097 | 0.0058 | 0.0006 |
| 0.14 | 0.0130 | 0.0076 | 0.0008 |
| 0.16 | 0.0166 | 0.0095 | 0.0010 |
| 0.18 | 0.0204 | 0.0114 | 0.0012 |
| 0.20 | 0.0243 | 0.0134 | 0.0014 |
| 0.22 | 0.0283 | 0.0152 | 0.0016 |
| 0.24 | 0.0322 | 0.0169 | 0.0018 |

Its rises and masses are found in the same way.

| Along | Rise (meV) | Mass (mₑ) |
| --- | --- | --- |
| [−1 0 0] | 1.10 | 5.5 |
| [0 0 −1] | 0.70 | 8.7 |
| [0 1 0] | 0.10 | flat |

### Effective masses

The mass that counts for conduction averages over every valley and band that the carriers occupy. With one time τ between collisions, σ = ne²τ/m, so the calculated σ/τ and n give the tensor 1/m without any knowledge of τ.

For holes at 300 K, BoltzTraP2 returned these densities and conductivities, with σ/τ in 10¹⁶ S/(m s):

| Fermi level into the band (eV) | Holes per cm³ | xx | xy | xz | yy | yz | zz |
| --- | --- | --- | --- | --- | --- | --- | --- |
| −0.290 | 1.19×10¹⁶ | 0.0001 | 0.0001 | 0.0000 | 0.0008 | 0.0000 | 0.0000 |
| −0.270 | 2.58×10¹⁶ | 0.0001 | 0.0001 | 0.0000 | 0.0017 | 0.0000 | 0.0001 |
| −0.250 | 5.60×10¹⁶ | 0.0002 | 0.0003 | 0.0000 | 0.0038 | −0.0001 | 0.0002 |
| −0.230 | 1.21×10¹⁷ | 0.0005 | 0.0006 | 0.0000 | 0.0082 | −0.0002 | 0.0004 |
| −0.210 | 2.63×10¹⁷ | 0.0012 | 0.0012 | 0.0000 | 0.0177 | −0.0005 | 0.0008 |
| −0.190 | 5.70×10¹⁷ | 0.0025 | 0.0027 | −0.0001 | 0.0384 | −0.0011 | 0.0017 |
| −0.170 | 1.23×10¹⁸ | 0.0054 | 0.0058 | −0.0002 | 0.0831 | −0.0023 | 0.0036 |
| −0.150 | 2.67×10¹⁸ | 0.0118 | 0.0126 | −0.0005 | 0.1798 | −0.0049 | 0.0078 |
| −0.130 | 5.79×10¹⁸ | 0.0254 | 0.0273 | −0.0010 | 0.3883 | −0.0107 | 0.0169 |
| −0.110 | 1.25×10¹⁹ | 0.0545 | 0.0586 | −0.0022 | 0.8348 | −0.0229 | 0.0364 |
| −0.090 | 2.68×10¹⁹ | 0.1157 | 0.1248 | −0.0048 | 1.7783 | −0.0488 | 0.0776 |
| −0.070 | 5.70×10¹⁹ | 0.2399 | 0.2603 | −0.0102 | 3.7145 | −0.1022 | 0.1628 |

Between those rows, the 1.0×10¹⁷ holes per cm³ of a net doping of 10¹⁷ have this σ/τ, in the same unit:

```
    0.000441     0.000473    -0.000018
    0.000473     0.006733    -0.000185
   -0.000018    -0.000185     0.000293
```

Dividing by ne²/mₑ = 0.2818, also in that unit, gives 1/m in 1/mₑ:

```
    0.00156     0.00168    -0.00006
    0.00168     0.02389    -0.00066
   -0.00006    -0.00066     0.00104
```

Its principal masses are over 30 along [0 1 0], over 30 along [1 0 0] and over 30 along [0 0 1]. The conductivity mass of grains side by side is their harmonic mean, 113 mₑ, which says only that the band is flat and its carriers are localised. The Fermi level lies 0.235 eV from the edge, inside the gap, where one parabolic band of free electrons would hold 2.83×10¹⁵ per cm³. The density-of-states mass is therefore (1.00×10¹⁷/2.83×10¹⁵)^(2/3) = 10.8 mₑ.

With four different tenths of the k-points left out of the fit, though never the two at the edges, the conductivity mass is 113.3, 113.4, 113.4 and 113.3. Its largest change, 0.22 mₑ, is taken as the error from the sampling.

For electrons at 300 K, BoltzTraP2 returned these densities and conductivities, with σ/τ in 10¹⁶ S/(m s):

| Fermi level into the band (eV) | Electrons per cm³ | xx | xy | xz | yy | yz | zz |
| --- | --- | --- | --- | --- | --- | --- | --- |
| −0.272 | 1.44×10¹⁶ | 0.0041 | 0.0000 | 0.0000 | 0.0000 | 0.0000 | 0.0007 |
| −0.252 | 3.12×10¹⁶ | 0.0088 | 0.0001 | −0.0001 | 0.0001 | 0.0000 | 0.0016 |
| −0.232 | 6.76×10¹⁶ | 0.0191 | 0.0001 | −0.0002 | 0.0002 | 0.0000 | 0.0034 |
| −0.212 | 1.47×10¹⁷ | 0.0415 | 0.0002 | −0.0005 | 0.0004 | 0.0000 | 0.0073 |
| −0.192 | 3.18×10¹⁷ | 0.0899 | 0.0005 | −0.0010 | 0.0009 | −0.0001 | 0.0158 |
| −0.172 | 6.88×10¹⁷ | 0.1949 | 0.0011 | −0.0022 | 0.0020 | −0.0002 | 0.0342 |
| −0.152 | 1.49×10¹⁸ | 0.4219 | 0.0024 | −0.0047 | 0.0043 | −0.0005 | 0.0741 |
| −0.132 | 3.23×10¹⁸ | 0.9122 | 0.0052 | −0.0101 | 0.0094 | −0.0011 | 0.1601 |
| −0.112 | 6.97×10¹⁸ | 1.9669 | 0.0113 | −0.0217 | 0.0202 | −0.0024 | 0.3447 |
| −0.092 | 1.50×10¹⁹ | 4.2150 | 0.0242 | −0.0458 | 0.0432 | −0.0050 | 0.7369 |
| −0.072 | 3.20×10¹⁹ | 8.9160 | 0.0512 | −0.0942 | 0.0915 | −0.0105 | 1.5502 |
| −0.052 | 6.71×10¹⁹ | 18.3600 | 0.1055 | −0.1823 | 0.1884 | −0.0211 | 3.1574 |

Between those rows, the 1.0×10¹⁷ electrons per cm³ of a net doping of 10¹⁷ have this σ/τ, in the same unit:

```
    0.028325     0.000162    -0.000315
    0.000162     0.000291    -0.000034
   -0.000315    -0.000034     0.004976
```

Dividing by ne²/mₑ = 0.2818, also in that unit, gives 1/m in 1/mₑ:

```
    0.10052     0.00058    -0.00112
    0.00058     0.00103    -0.00012
   -0.00112    -0.00012     0.01766
```

Its principal masses are 9.9 along [1 0 0], over 30 along [0 0 1] and over 30 along [0 1 0]. The conductivity mass of grains side by side is their harmonic mean, 25.2 mₑ. The Fermi level lies 0.222 eV from the edge, inside the gap, where one parabolic band of free electrons would hold 4.72×10¹⁵ per cm³. The density-of-states mass is therefore (1.00×10¹⁷/4.72×10¹⁵)^(2/3) = 7.66 mₑ.

With four different tenths of the k-points left out of the fit, though never the two at the edges, the conductivity mass is 25.17, 25.18, 25.18 and 25.18. Its largest change, 0.012 mₑ, is taken as the error from the sampling. BoltzTraP2's four fits and sums, for both carriers, took 17 s on 4 CPUs (AMD EPYC).

Hotter carriers reach further from the edge, where a band is no longer a parabola and other valleys begin:

| Carriers | T (K) | Lightest | Middle | Heaviest | Conductivity mass | Density-of-states mass |
| --- | --- | --- | --- | --- | --- | --- |
| holes | 300 | over 30 | over 30 | over 30 | over 30 | 10.8 |
| holes | 600 | over 30 | over 30 | over 30 | over 30 | 7.34 |
| holes | 900 | over 30 | over 30 | over 30 | over 30 | 5.80 |
| electrons | 300 | 9.95 | over 30 | over 30 | 25.2 | 7.66 |
| electrons | 600 | 19.0 | over 30 | over 30 | over 30 | 5.52 |
| electrons | 900 | over 30 | over 30 | over 30 | over 30 | 4.48 |

### The undoped crystal

A band holds carriers as N = 2(m kT/2πħ²)^(3/2) levels at its edge would, with m the density-of-states mass above. Heat then excites nᵢ = √(N_c N_v) exp(−E_g/2kT) of each kind. The gap is 0.982 eV, as these bands have it, and is kept at its value for atoms at rest.

| T (K) | N_c (per cm³) | N_v (per cm³) | E_g/2kT | nᵢ (per cm³) | Fermi level above the valence top (eV) |
| --- | --- | --- | --- | --- | --- |
| 300 | 5.32×10²⁰ | 8.87×10²⁰ | 18.99 | 3.88×10¹² | 0.498 |
| 600 | 9.21×10²⁰ | 1.41×10²¹ | 9.50 | 8.57×10¹⁶ | 0.502 |
| 900 | 1.24×10²¹ | 1.82×10²¹ | 6.33 | 2.67×10¹⁸ | 0.506 |

### Limits

A mass's error bar is its largest change when a tenth of the k-points is left out of the fit. That covers the sampling alone, and not the functional or the model. Spin–orbit coupling is left out of S3, though heavy elements make up much of a band edge in the run that relaxed the cell, so that side's mass is uncertain. Any open shell's filling is the one in which the run settled, and wasn't compared with others. No Boltzmann mobility is given. Moments that heat has disordered would scatter the carriers and change their bands, which this calculation leaves out. Whether the crystal can be doped is a question for its defects.

## Thermoelectric transport in Be3V3Cu2IO12 (S3)

The bands are VASP's, in r²SCAN, with a Hubbard U where the polymorph has one.

The values are those of state S3, which stands for the polymorph. The bands, and any rates of scattering, are those of the calculation of the carriers.

### From the bands alone

The Seebeck coefficient S is the mean entropy that a carrier takes with it, over its charge. It depends on how the time between collisions changes with energy, and not on its size, so with few carriers, all of one kind, the bands nearly settle it. Rigid bands are filled to each doping. Two simple models show how much it hangs on the scattering: one time for all carriers, and a rate in proportion to the density of states, as sound waves give. σ/τ is the conductivity for each second of that one time. A mean S is tr(σS)/tr σ, in which each direction counts by its conductivity, so off-diagonal terms can put it outside the three entries shown. The second model's rate can turn the sign of S, which is that model's doing and no prediction. Where heat excites about as many carriers as the doping gives, electrons and holes cancel in S, which then hangs on the gap and on the ratio of their times.

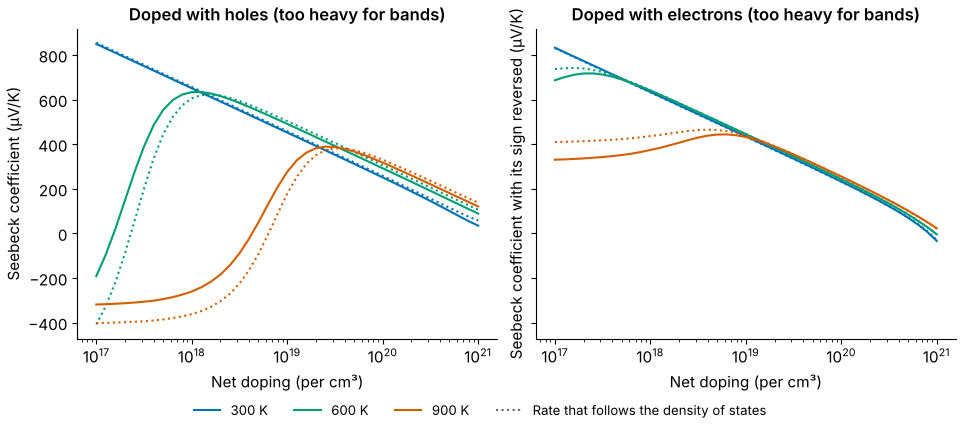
The Seebeck coefficient of Be3V3Cu2IO12 (S3) from its bands alone, for grains side by side. Solid lines give every carrier the same time between collisions, and dotted ones a rate of scattering in proportion to the density of states. Where the carriers are too heavy for bands, the values are only formal.

With holes, which are too heavy for band transport, so that these are formal values, BoltzTraP2's sums give the following, with S in μV/K:

| T (K) | Net doping per cm³ | Fermi level into the band (eV) | S xx | S yy | S zz | Mean S | Mean S in the second model | σ/τ (S/(m s)) |
| --- | --- | --- | --- | --- | --- | --- | --- | --- |
| 300 | 10¹⁷ | −0.235 | +834 | +849 | +887 | +849 | +855 | 2.49×10¹³ |
| 300 | 3×10¹⁷ | −0.207 | +740 | +754 | +792 | +755 | +760 | 7.47×10¹³ |
| 300 | 10¹⁸ | −0.175 | +636 | +650 | +689 | +651 | +656 | 2.49×10¹⁴ |
| 300 | 3×10¹⁸ | −0.147 | +541 | +555 | +594 | +556 | +562 | 7.45×10¹⁴ |
| 300 | 10¹⁹ | −0.116 | +437 | +451 | +490 | +452 | +458 | 2.47×10¹⁵ |
| 300 | 3×10¹⁹ | −0.087 | +342 | +356 | +396 | +357 | +363 | 7.33×10¹⁵ |
| 300 | 10²⁰ | −0.055 | +237 | +250 | +293 | +251 | +258 | 2.34×10¹⁶ |
| 300 | 3×10²⁰ | −0.023 | +138 | +148 | +203 | +150 | +161 | 6.18×10¹⁶ |
| 300 | 10²¹ | +0.025 | +42 | +28 | +126 | +35 | +57 | 1.21×10¹⁷ |
| 600 | 10¹⁷ | −0.473 | −803 | +812 | −518 | −191 | −408 | 4.84×10¹³ |
| 600 | 3×10¹⁷ | −0.433 | −581 | +769 | +35 | +364 | +167 | 5.56×10¹³ |
| 600 | 10¹⁸ | −0.375 | +269 | +677 | +598 | +633 | +606 | 1.36×10¹⁴ |
| 600 | 3×10¹⁸ | −0.318 | +623 | +583 | +625 | +589 | +597 | 3.93×10¹⁴ |
| 600 | 10¹⁹ | −0.256 | +591 | +480 | +536 | +491 | +503 | 1.30×10¹⁵ |
| 600 | 3×10¹⁹ | −0.198 | +504 | +385 | +443 | +397 | +410 | 3.87×10¹⁵ |
| 600 | 10²⁰ | −0.135 | +405 | +279 | +339 | +292 | +306 | 1.25×10¹⁶ |
| 600 | 3×10²⁰ | −0.073 | +322 | +181 | +243 | +196 | +210 | 3.47×10¹⁶ |
| 600 | 10²¹ | +0.009 | +263 | +63 | +132 | +89 | +106 | 8.62×10¹⁶ |
| 900 | 10¹⁷ | −0.505 | −517 | +538 | −440 | −319 | −402 | 1.21×10¹⁵ |
| 900 | 3×10¹⁷ | −0.502 | −516 | +539 | −434 | −307 | −394 | 1.18×10¹⁵ |
| 900 | 10¹⁸ | −0.492 | −511 | +542 | −408 | −261 | −362 | 1.10×10¹⁵ |
| 900 | 3×10¹⁸ | −0.464 | −475 | +536 | −300 | −102 | −236 | 9.93×10¹⁴ |
| 900 | 10¹⁹ | −0.398 | −165 | +483 | +119 | +276 | +178 | 1.23×10¹⁵ |
| 900 | 3×10¹⁹ | −0.317 | +347 | +397 | +379 | +388 | +380 | 2.87×10¹⁵ |
| 900 | 10²⁰ | −0.222 | +440 | +293 | +343 | +317 | +330 | 9.05×10¹⁵ |
| 900 | 3×10²⁰ | −0.131 | +368 | +195 | +253 | +225 | +240 | 2.55×10¹⁶ |
| 900 | 10²¹ | −0.016 | +268 | +76 | +141 | +121 | +138 | 6.96×10¹⁶ |

With four different tenths of the k-points left out of the fit, the mean S at 300 K and 10¹⁹ holes per cm³ is +452.1, +452.1, +452.2 and +452.1.

With electrons, which are too heavy for band transport, so that these are formal values, BoltzTraP2's sums give the following, with S in μV/K:

| T (K) | Net doping per cm³ | Fermi level into the band (eV) | S xx | S yy | S zz | Mean S | Mean S in the second model | σ/τ (S/(m s)) |
| --- | --- | --- | --- | --- | --- | --- | --- | --- |
| 300 | 10¹⁷ | −0.222 | −835 | −843 | −820 | −833 | −831 | 1.12×10¹⁴ |
| 300 | 3×10¹⁷ | −0.193 | −740 | −748 | −725 | −738 | −736 | 3.36×10¹⁴ |
| 300 | 10¹⁸ | −0.162 | −636 | −644 | −621 | −634 | −632 | 1.12×10¹⁵ |
| 300 | 3×10¹⁸ | −0.134 | −542 | −550 | −526 | −539 | −537 | 3.35×10¹⁵ |
| 300 | 10¹⁹ | −0.103 | −438 | −446 | −422 | −435 | −433 | 1.11×10¹⁶ |
| 300 | 3×10¹⁹ | −0.074 | −342 | −350 | −327 | −340 | −338 | 3.30×10¹⁶ |
| 300 | 10²⁰ | −0.041 | −235 | −244 | −221 | −233 | −231 | 1.06×10¹⁷ |
| 300 | 3×10²⁰ | −0.007 | −128 | −142 | −118 | −127 | −127 | 2.79×10¹⁷ |
| 300 | 10²¹ | +0.049 | +35 | −3 | +29 | +34 | +29 | 4.55×10¹⁷ |
| 600 | 10¹⁷ | −0.451 | −797 | +696 | −756 | −687 | −736 | 9.35×10¹³ |
| 600 | 3×10¹⁷ | −0.411 | −739 | +249 | −730 | −714 | −726 | 1.91×10¹⁴ |
| 600 | 10¹⁸ | −0.352 | −643 | −459 | −642 | −641 | −642 | 5.88×10¹⁴ |
| 600 | 3×10¹⁸ | −0.296 | −549 | −555 | −549 | −549 | −549 | 1.75×10¹⁵ |
| 600 | 10¹⁹ | −0.234 | −445 | −477 | −446 | −445 | −445 | 5.80×10¹⁵ |
| 600 | 3×10¹⁹ | −0.176 | −349 | −384 | −350 | −350 | −350 | 1.72×10¹⁶ |
| 600 | 10²⁰ | −0.111 | −242 | −279 | −244 | −243 | −243 | 5.49×10¹⁶ |
| 600 | 3×10²⁰ | −0.048 | −138 | −182 | −142 | −139 | −139 | 1.45×10¹⁷ |
| 600 | 10²¹ | +0.046 | +9 | −82 | −14 | +4 | +4 | 2.61×10¹⁷ |
| 900 | 10¹⁷ | −0.474 | −518 | +536 | −445 | −330 | −410 | 1.23×10¹⁵ |
| 900 | 3×10¹⁷ | −0.472 | −518 | +534 | −451 | −342 | −417 | 1.26×10¹⁵ |
| 900 | 10¹⁸ | −0.461 | −517 | +524 | −465 | −374 | −436 | 1.37×10¹⁵ |
| 900 | 3×10¹⁸ | −0.434 | −505 | +469 | −481 | −427 | −462 | 1.80×10¹⁵ |
| 900 | 10¹⁹ | −0.368 | −446 | +123 | −448 | −432 | −439 | 3.92×10¹⁵ |
| 900 | 3×10¹⁹ | −0.287 | −359 | −272 | −365 | −358 | −359 | 1.08×10¹⁶ |
| 900 | 10²⁰ | −0.191 | −253 | −295 | −262 | −255 | −255 | 3.44×10¹⁶ |
| 900 | 3×10²⁰ | −0.098 | −151 | −213 | −162 | −153 | −153 | 9.12×10¹⁶ |
| 900 | 10²¹ | +0.027 | −17 | −112 | −41 | −23 | −21 | 1.83×10¹⁷ |

With four different tenths of the k-points left out of the fit, the mean S at 300 K and 10¹⁹ electrons per cm³ is −435.3, −435.3, −435.3 and −435.3.

### Limits

The error bar on a Seebeck coefficient from the bands alone is its largest change when a tenth of the k-points is left out of the fit. That covers the sampling alone, and not the functional or the model. Spin–orbit coupling is left out of S3, though heavy elements make up much of a band edge in the run that relaxed the cell, so that side's mass is uncertain. U − J is 3.4 eV on Cu d, as fixed by matching HSE06's moment in this compound. The moments were started opposed, as in the lowest of the calculated orders that fit this cell, and the cell ended with 2.0 μB. That state is kept at every temperature. That parts the two spins' edges by 78 meV for holes and 307 meV for electrons. Once heat disorders the moments both spins would count alike, which can double a band's effective density of states and add up to (k/e) ln 2 to the size of its Seebeck coefficient. Any open shell's filling is the one in which the run settled, and wasn't compared with others. No power factor is given. Moments that heat has disordered would scatter the carriers and change their bands, which this calculation leaves out. The holes are so heavy that they may hop, and the Seebeck coefficient of a band then doesn't apply. The electrons are so heavy that they may hop, and the Seebeck coefficient of a band then doesn't apply. The bands are taken as rigid, and as they are at 0 K. Whether the crystal can be doped so far, or survives these temperatures, isn't decided here.
